# Simulated properties of Rb3Sb5Br28, polymorph S4

The nominal charges in Rb3Sb5Br28 are Rb +1, Sb +5 and Br -1. A structure search gave the polymorphs and their orderings their names. “The learned potential” is the interatomic potential of that search. Our DFT code, like VASP, is a plane-wave DFT code. These logs supplement a report on the compound, whose other calculations supply the inputs that aren't derived here.

S4, an ordered state, as relaxed in r²SCAN+rVV10 with no U, in fractional coordinates:
P1; a 9.324, b 12.616, c 12.728, α 65.6, β 69.3, γ 71.0
Rb 0.514 0.785 0.872
Rb 0.150 0.017 0.393
Rb 0.818 0.991 0.064
Sb 0.313 0.117 0.981
Sb 0.172 0.259 0.579
Sb 0.021 0.670 0.950
Sb 0.672 0.900 0.461
Sb 0.606 0.440 0.568
Br 0.271 0.328 0.833
Br 0.224 0.302 0.358
Br 0.999 0.890 0.804
Br 0.385 0.963 0.585
Br 0.677 0.686 0.613
Br 0.307 0.634 0.815
Br 0.923 0.181 0.626
Br 0.414 0.174 0.110
Br 0.342 0.897 0.131
Br 0.355 0.595 0.527
Br 0.054 0.457 0.089
Br 0.559 0.852 0.332
Br 0.659 0.115 0.312
Br 0.119 0.731 0.078
Br 0.547 0.283 0.520
Br 0.592 0.062 0.857
Br 0.406 0.570 0.281
Br 0.020 0.461 0.589
Br 0.788 0.514 0.369
Br 0.484 0.510 0.115
Br 0.777 0.949 0.593
Br 0.921 0.622 0.814
Br 0.954 0.834 0.345
Br 0.738 0.729 0.068
Br 0.030 0.157 0.117
Br 0.592 0.438 0.886
Br 0.196 0.047 0.868
Br 0.807 0.309 0.962
Rb has 9 to 12 Br at 3.52–4.14 Å; Sb has 3 or 6 Br at 2.49–2.63 Å; Br–Br contacts of 2.34–2.36 Å.
By those neighbours, the Rb polyhedra share corners and edges with one another and form sheets; no two Sb share an anion. All the bonds between cations and anions together form isolated groups and sheets.

A calculation below may use another cell or other axes, or relax the structure again.

## Charges and bonding of Rb3Sb5Br28 in polymorph S4

It is one ordered structure, in space group P1.

Bader's analysis divides space at the surfaces across which the electron density has no gradient, so that each nucleus has a basin. The basins were found in the density of all electrons, rebuilt from the projector-augmented waves, with the weights of Yu and Trinkle in critic2. The smooth valence density was then added up in them, since a grid can't resolve the cusps at the nuclei.

The cell has 36 atoms, and these vectors in Å, which fix the axes x, y and z and all fractional coordinates: a₁ = (9.3243, 0.0288, -0.0449); a₂ = (4.0625, 11.9441, 0.0568); a₃ = (4.5323, 3.9637, 11.2139). The density is that of r²SCAN+rVV10 in VASP at 600 eV, on a 2×2×2 mesh of k-points, and is tabulated on a grid of 144×192×192 points.

```
       N       E                     dE             d eps       ncg     rms          rms(c)
DAV:   1    -0.566396641010E+03   -0.56640E+03   -0.92266E+00  4704   0.230E+01    0.493E+01
DAV:   2    -0.566399450031E+03   -0.28090E-02   -0.13830E+00  4984   0.110E+01    0.359E+01
DAV:   3    -0.566403232117E+03   -0.37821E-02   -0.80459E-01  5088   0.625E+00    0.391E+01
DAV:   4    -0.566355401856E+03    0.47830E-01   -0.50896E-01  4928   0.475E+00    0.784E+00
DAV:   5    -0.566361815490E+03   -0.64136E-02   -0.94377E-02  5544   0.173E+00    0.769E+00
DAV:   6    -0.566360226669E+03    0.15888E-02   -0.18759E-02  5736   0.609E-01    0.134E+00
DAV:   7    -0.566360482222E+03   -0.25555E-03   -0.87583E-03  5888   0.283E-01    0.267E+00
DAV:   8    -0.566360468767E+03    0.13455E-04   -0.20803E-03  5872   0.120E-01    0.265E+00
DAV:   9    -0.566360271453E+03    0.19731E-03   -0.71823E-04  5720   0.883E-02    0.150E+00
DAV:  10    -0.566360240123E+03    0.31330E-04   -0.10024E-03  5664   0.804E-02    0.640E-01
DAV:  11    -0.566360247638E+03   -0.75151E-05   -0.21100E-04  3264   0.509E-02    0.393E-01
DAV:  12    -0.566360251073E+03   -0.34350E-05   -0.69399E-05  2776   0.628E-02
   1 F= -.56636025E+03 E0= -.56636025E+03  d E =-.347180E-12
```

This is critic2's table, with the atoms in order of atomic number. Volumes are in bohr³, each of 0.14818 Å³. The last column has the valence electrons in each basin, and the columns cp, ncp and mult, which label the sites, aren't used. Nor are Pop and Lap, the sums of the whole density and its Laplacian, which the cusps spoil.

```
* Integrated atomic properties
# Integrable properties 1 to 4
# Id   cp   ncp   Name  Z   mult     Volume            Pop             Lap          electrons
  1    1    1      Br   35  --   2.47932596E+02  4.30983988E+01  1.13483834E+01  7.40215749E+00
  2    2    2      Br   35  --   2.73308496E+02  3.69513563E+01 -1.82204626E-01  7.46136087E+00
  3    3    3      Br   35  --   2.42474796E+02  3.62660495E+01 -9.13115153E-01  7.44140850E+00
  4    4    4      Br   35  --   2.57883904E+02  3.41842301E+01  1.08615122E+00  7.49295070E+00
  5    5    5      Br   35  --   2.31997888E+02  3.44126366E+01  3.17106938E+00  7.43128264E+00
  6    6    6      Br   35  --   2.35712414E+02  3.39801927E+01 -1.08945804E+01  7.42698234E+00
  7    7    7      Br   35  --   2.68440582E+02  3.80858165E+01  3.29155369E+00  7.49667200E+00
  8    8    8      Br   35  --   2.49900772E+02  3.43702154E+01 -3.40320330E+00  7.44595030E+00
  9    9    9      Br   35  --   2.40524284E+02  3.43236729E+01 -2.29427883E-01  7.44459703E+00
  10   10   10     Br   35  --   2.75454949E+02  3.44277012E+01  7.52872688E-01  7.42354150E+00
  11   11   11     Br   35  --   2.76069866E+02  3.64587785E+01 -5.75447675E+00  7.39132618E+00
  12   12   12     Br   35  --   2.47971765E+02  3.40593457E+01 -4.08144066E+00  7.44599886E+00
  13   13   13     Br   35  --   2.66549047E+02  5.72174150E+01  1.08367623E-01  7.42159278E+00
  14   14   14     Br   35  --   2.51416991E+02  3.44400522E+01 -4.75422104E-01  7.46454075E+00
  15   15   15     Br   35  --   2.70063846E+02  3.56044582E+01  4.07805029E+00  7.46153711E+00
  16   16   16     Br   35  --   2.54552971E+02  3.43017840E+01 -4.15879276E+00  7.44971132E+00
  17   17   17     Br   35  --   2.42588987E+02  3.36991311E+01 -2.70315668E-01  7.02385097E+00
  18   18   18     Br   35  --   2.69726626E+02  3.44366502E+01 -1.67290156E+00  7.43301429E+00
  19   19   19     Br   35  --   2.81325226E+02  3.41768672E+01 -4.29715019E-01  7.41021817E+00
  20   20   20     Br   35  --   2.54973977E+02  3.66622978E+01  3.52510950E+00  7.06782783E+00
  21   21   21     Br   35  --   2.60240077E+02  3.92460456E+01 -4.19309613E+00  7.45090112E+00
  22   22   22     Br   35  --   2.65849738E+02  3.39310884E+01 -3.79132015E-01  7.43299069E+00
  23   23   23     Br   35  --   2.81216931E+02  3.40609086E+01  6.59739251E-01  7.45320905E+00
  24   24   24     Br   35  --   2.39661085E+02  3.57424881E+01 -1.17812821E-01  7.46747011E+00
  25   25   25     Br   35  --   2.43165347E+02  3.41638220E+01  2.36743075E+00  7.41844987E+00
  26   26   26     Br   35  --   2.26044614E+02  3.48553247E+01 -9.17193290E-01  7.03762097E+00
  27   27   27     Br   35  --   2.43521694E+02  3.63375423E+01 -3.76648130E+00  7.48005585E+00
  28   28   28     Br   35  --   2.53822958E+02  3.40220475E+01  7.46071132E-01  7.05132104E+00
  29   29   29     Rb   37  --   1.91713352E+02  3.51627048E+01  3.27025022E+00  8.13392007E+00
  30   30   30     Rb   37  --   2.23329532E+02  3.45968145E+01  2.43450296E+00  8.11519958E+00
  31   31   31     Rb   37  --   1.91938866E+02  3.50659458E+01 -1.23563560E+00  8.13646113E+00
  32   32   32     Sb   51  --   1.03466082E+02  4.75500682E+01  5.10154402E+00  1.31909478E+01
  33   33   33     Sb   51  --   1.69082327E+02  4.88406340E+01 -4.97038357E+00  1.36165941E+01
  34   34   34     Sb   51  --   1.02512815E+02  4.77218761E+01  6.67724462E-01  1.31701325E+01
  35   35   35     Sb   51  --   1.03149599E+02  4.76027070E+01  6.90561353E+00  1.31805602E+01
  36   36   36     Sb   51  --   1.79003791E+02  4.80749446E+01 -1.46910345E+00  1.36276455E+01
------------------------------------------------------------------------------------------------
  Sum                            8.41658879E+03  1.35813201E+03 -4.76381157E-11  2.98000001E+02
```

critic2 took 26.8 s, reading the grids included, with 16 threads (AMD EPYC).

The basins hold 298.000 of the cell's 298 valence electrons, and fill 1247.21 of its 1247.21 Å³. An atom's charge is the valence count that the calculation gives it, less the electrons N in its basin. Its radius is that of a sphere of the basin's volume.

| Site | Atoms | Fractional position | Valence | N | Charge (e) | Volume (Å³) | Radius (Å) |
| --- | --- | --- | --- | --- | --- | --- | --- |
| Rb1 | 1 | 0.514 0.785 0.872 | 9 | 8.134 | +0.866 | 28.41 | 1.89 |
| Rb2 | 1 | 0.150 0.017 0.393 | 9 | 8.115 | +0.885 | 33.09 | 1.99 |
| Rb3 | 1 | 0.818 0.991 0.064 | 9 | 8.136 | +0.864 | 28.44 | 1.89 |
| Sb1 | 1 | 0.313 0.117 0.981 | 15 | 13.191 | +1.809 | 15.33 | 1.54 |
| Sb2 | 1 | 0.172 0.259 0.579 | 15 | 13.617 | +1.383 | 25.06 | 1.82 |
| Sb3 | 1 | 0.021 0.670 0.950 | 15 | 13.170 | +1.830 | 15.19 | 1.54 |
| Sb4 | 1 | 0.672 0.900 0.461 | 15 | 13.181 | +1.819 | 15.29 | 1.54 |
| Sb5 | 1 | 0.606 0.440 0.568 | 15 | 13.628 | +1.372 | 26.53 | 1.85 |
| Br1 | 1 | 0.271 0.328 0.833 | 7 | 7.402 | -0.402 | 36.74 | 2.06 |
| Br2 | 1 | 0.224 0.302 0.358 | 7 | 7.461 | -0.461 | 40.50 | 2.13 |
| Br3 | 1 | 0.999 0.890 0.804 | 7 | 7.441 | -0.441 | 35.93 | 2.05 |
| Br4 | 1 | 0.385 0.963 0.585 | 7 | 7.493 | -0.493 | 38.21 | 2.09 |
| Br5 | 1 | 0.677 0.686 0.613 | 7 | 7.431 | -0.431 | 34.38 | 2.02 |
| Br6 | 1 | 0.307 0.634 0.815 | 7 | 7.427 | -0.427 | 34.93 | 2.03 |
| Br7 | 1 | 0.923 0.181 0.626 | 7 | 7.497 | -0.497 | 39.78 | 2.12 |
| Br8 | 1 | 0.414 0.174 0.110 | 7 | 7.446 | -0.446 | 37.03 | 2.07 |
| Br9 | 1 | 0.342 0.897 0.131 | 7 | 7.445 | -0.445 | 35.64 | 2.04 |
| Br10 | 1 | 0.355 0.595 0.527 | 7 | 7.423 | -0.423 | 40.82 | 2.14 |
| Br11 | 1 | 0.054 0.457 0.089 | 7 | 7.391 | -0.391 | 40.91 | 2.14 |
| Br12 | 1 | 0.559 0.852 0.332 | 7 | 7.446 | -0.446 | 36.75 | 2.06 |
| Br13 | 1 | 0.659 0.115 0.312 | 7 | 7.422 | -0.422 | 39.50 | 2.11 |
| Br14 | 1 | 0.119 0.731 0.078 | 7 | 7.465 | -0.465 | 37.26 | 2.07 |
| Br15 | 1 | 0.547 0.283 0.520 | 7 | 7.462 | -0.462 | 40.02 | 2.12 |
| Br16 | 1 | 0.592 0.062 0.857 | 7 | 7.450 | -0.450 | 37.72 | 2.08 |
| Br17 | 1 | 0.406 0.570 0.281 | 7 | 7.024 | -0.024 | 35.95 | 2.05 |
| Br18 | 1 | 0.020 0.461 0.589 | 7 | 7.433 | -0.433 | 39.97 | 2.12 |
| Br19 | 1 | 0.788 0.514 0.369 | 7 | 7.410 | -0.410 | 41.69 | 2.15 |
| Br20 | 1 | 0.484 0.510 0.115 | 7 | 7.068 | -0.068 | 37.78 | 2.08 |
| Br21 | 1 | 0.777 0.949 0.593 | 7 | 7.451 | -0.451 | 38.56 | 2.10 |
| Br22 | 1 | 0.921 0.622 0.814 | 7 | 7.433 | -0.433 | 39.39 | 2.11 |
| Br23 | 1 | 0.954 0.834 0.345 | 7 | 7.453 | -0.453 | 41.67 | 2.15 |
| Br24 | 1 | 0.738 0.729 0.068 | 7 | 7.468 | -0.468 | 35.51 | 2.04 |
| Br25 | 1 | 0.030 0.157 0.117 | 7 | 7.418 | -0.418 | 36.03 | 2.05 |
| Br26 | 1 | 0.592 0.438 0.886 | 7 | 7.038 | -0.038 | 33.50 | 2.00 |
| Br27 | 1 | 0.196 0.047 0.868 | 7 | 7.480 | -0.480 | 36.09 | 2.05 |
| Br28 | 1 | 0.807 0.309 0.962 | 7 | 7.051 | -0.051 | 37.61 | 2.08 |

For an error bar the charges were found again in r²SCAN with lighter settings: 500 eV, a 2×2×2 mesh, a grid of 120×150×150 points and no rVV10.

```
* Integrated atomic properties
# Integrable properties 1 to 4
# Id   cp   ncp   Name  Z   mult     Volume            Pop             Lap          electrons
  1    1    1      Br   35  --   2.47659494E+02  3.42728779E+01 -7.51000464E-01  7.39996057E+00
  2    2    2      Br   35  --   2.72941233E+02  3.50515025E+01 -3.02202940E+00  7.45964092E+00
  3    3    3      Br   35  --   2.42355042E+02  3.39009038E+01 -5.95349105E-01  7.44058108E+00
  4    4    4      Br   35  --   2.57931669E+02  3.41108595E+01 -7.70378172E-01  7.49321909E+00
  5    5    5      Br   35  --   2.31601855E+02  4.38989754E+01 -7.34901970E-02  7.42938492E+00
  6    6    6      Br   35  --   2.35946523E+02  3.62417749E+01 -5.13496379E+00  7.42782037E+00
  7    7    7      Br   35  --   2.68649032E+02  3.71673123E+01  1.70025299E+00  7.49668942E+00
  8    8    8      Br   35  --   2.49862208E+02  3.39261994E+01  1.36707128E+00  7.44491659E+00
  9    9    9      Br   35  --   2.40352836E+02  3.38643933E+01  6.88830671E-01  7.44352551E+00
  10   10   10     Br   35  --   2.75494841E+02  3.48839851E+01  4.72842481E+00  7.42294359E+00
  11   11   11     Br   35  --   2.75691992E+02  3.37592315E+01 -1.43566067E+00  7.38946138E+00
  12   12   12     Br   35  --   2.47708373E+02  3.69788297E+01 -9.54998053E-01  7.44478350E+00
  13   13   13     Br   35  --   2.66305088E+02  4.08166882E+01  1.51942031E+00  7.41986467E+00
  14   14   14     Br   35  --   2.51512868E+02  3.44239510E+01 -6.07183244E-01  7.46408799E+00
  15   15   15     Br   35  --   2.69890291E+02  3.40663795E+01 -9.35300111E-01  7.46031019E+00
  16   16   16     Br   35  --   2.54672581E+02  3.39973969E+01 -3.48130584E+00  7.44959874E+00
  17   17   17     Br   35  --   2.42330452E+02  3.35014072E+01 -2.87419317E+00  7.02419721E+00
  18   18   18     Br   35  --   2.69778335E+02  3.38736519E+01  3.34305428E+00  7.43164823E+00
  19   19   19     Br   35  --   2.81424582E+02  3.40005097E+01  7.50200886E-01  7.40897749E+00
  20   20   20     Br   35  --   2.54855318E+02  3.38859367E+01  1.24308859E+00  7.06789878E+00
  21   21   21     Br   35  --   2.59955654E+02  3.39010320E+01 -1.76633344E+00  7.44975874E+00
  22   22   22     Br   35  --   2.65887079E+02  3.39798757E+01  9.41322562E-01  7.43214779E+00
  23   23   23     Br   35  --   2.81368853E+02  3.41038093E+01  9.45886711E-01  7.45314984E+00
  24   24   24     Br   35  --   2.39920616E+02  3.40337869E+01  8.71810982E-01  7.46798636E+00
  25   25   25     Br   35  --   2.43424792E+02  3.37936311E+01  1.03092709E+00  7.41913596E+00
  26   26   26     Br   35  --   2.26010315E+02  3.50174980E+01  1.01145206E+01  7.03774682E+00
  27   27   27     Br   35  --   2.43339212E+02  3.45369271E+01  1.66057641E+00  7.47905281E+00
  28   28   28     Br   35  --   2.53968628E+02  3.35946136E+01  8.74639345E-01  7.05183235E+00
  29   29   29     Rb   37  --   1.91783659E+02  3.45607233E+01  8.12754864E+00  8.13209768E+00
  30   30   30     Rb   37  --   2.23824855E+02  3.46911669E+01  2.78821633E+00  8.11304723E+00
  31   31   31     Rb   37  --   1.92065744E+02  3.45200728E+01 -1.11198061E+00  8.13459048E+00
  32   32   32     Sb   51  --   1.03691278E+02  4.68660870E+01 -8.27010670E-01  1.31972711E+01
  33   33   33     Sb   51  --   1.69227720E+02  4.83373883E+01  1.73268071E+00  1.36193536E+01
  34   34   34     Sb   51  --   1.02720445E+02  4.62866221E+01 -1.17328930E+00  1.31764308E+01
  35   35   35     Sb   51  --   1.03368414E+02  4.85153680E+01  4.29439450E-01  1.31869630E+01
  36   36   36     Sb   51  --   1.79066915E+02  5.07192373E+01 -1.93434464E+01  1.36299213E+01
------------------------------------------------------------------------------------------------
  Sum                            8.41658879E+03  1.32408061E+03 -4.45510295E-12  2.97999996E+02
```

critic2 took 7.9 s, reading the grids included, with 16 threads (Intel(R) Xeon(R) Processor).

Then they were found with those settings in the hybrid HSE06.

```
       N       E                     dE             d eps       ncg     rms          rms(c)
DAV:   1    -0.123110528157E+03   -0.12311E+03   -0.52313E+00  3968   0.125E+01    0.351E+00
DAV:   2    -0.123194578573E+03   -0.84050E-01   -0.62358E-01  4592   0.600E+00    0.935E+00
DAV:   3    -0.123199612670E+03   -0.50341E-02   -0.54002E-02  4248   0.112E+00    0.671E+00
DAV:   4    -0.123199151436E+03    0.46123E-03   -0.84450E-03  2656   0.530E-01    0.557E+00
DAV:   5    -0.123199088240E+03    0.63196E-04   -0.69597E-03  2592   0.419E-01    0.417E+00
DAV:   6    -0.123199098503E+03   -0.10263E-04   -0.12859E-03  1656   0.498E-01    0.316E+00
DAV:   7    -0.123199124447E+03   -0.25943E-04   -0.11851E-03  1552   0.446E-01    0.237E+00
DAV:   8    -0.123199204007E+03   -0.79560E-04   -0.10800E-03  1552   0.546E-01    0.179E+00
DAV:   9    -0.123199311632E+03   -0.10763E-03   -0.11396E-03  1504   0.472E-01    0.134E+00
DAV:  10    -0.123199459087E+03   -0.14745E-03   -0.13193E-03  1520   0.536E-01    0.101E+00
DAV:  11    -0.123199560021E+03   -0.10093E-03   -0.80508E-04  1472   0.423E-01    0.748E-01
DAV:  12    -0.123199637413E+03   -0.77392E-04   -0.64493E-04  1472   0.510E-01    0.564E-01
DAV:  13    -0.123199705607E+03   -0.68194E-04   -0.58848E-04  1448   0.374E-01    0.415E-01
DAV:  14    -0.123199759105E+03   -0.53498E-04   -0.46250E-04  1448   0.431E-01
   1 F= -.12319976E+03 E0= -.12319976E+03  d E =-.283860E-17
```

```
* Integrated atomic properties
# Integrable properties 1 to 4
# Id   cp   ncp   Name  Z   mult     Volume            Pop             Lap          electrons
  1    1    1      Br   35  --   2.47551325E+02  3.42702205E+01 -1.09733268E+00  7.39756119E+00
  2    2    2      Br   35  --   2.73204242E+02  3.50605145E+01 -2.64266592E+00  7.46907094E+00
  3    3    3      Br   35  --   2.42583906E+02  3.39147196E+01 -6.40663026E-01  7.45334816E+00
  4    4    4      Br   35  --   2.57917973E+02  3.41145809E+01 -7.60122003E-01  7.49703219E+00
  5    5    5      Br   35  --   2.31613902E+02  4.39045138E+01  1.23900591E+00  7.43451733E+00
  6    6    6      Br   35  --   2.36244108E+02  3.62572493E+01 -5.38564826E+00  7.44222714E+00
  7    7    7      Br   35  --   2.69233910E+02  3.71821319E+01  1.87571645E+00  7.51179118E+00
  8    8    8      Br   35  --   2.49747721E+02  3.39259173E+01  1.44865021E+00  7.44493113E+00
  9    9    9      Br   35  --   2.40473125E+02  3.38724421E+01  6.50223594E-01  7.45136217E+00
  10   10   10     Br   35  --   2.76621359E+02  3.49041592E+01  4.17647311E+00  7.44292005E+00
  11   11   11     Br   35  --   2.75619788E+02  3.37590534E+01 -1.46693851E+00  7.38853857E+00
  12   12   12     Br   35  --   2.47481067E+02  3.69787184E+01 -8.17480635E-01  7.44476109E+00
  13   13   13     Br   35  --   2.66511627E+02  4.08212431E+01  1.12423557E+00  7.42448575E+00
  14   14   14     Br   35  --   2.51499104E+02  3.44270379E+01 -5.76728812E-01  7.46620154E+00
  15   15   15     Br   35  --   2.70552611E+02  3.40800676E+01 -1.12365218E+00  7.47428626E+00
  16   16   16     Br   35  --   2.54552800E+02  3.39967580E+01 -3.27910976E+00  7.44918168E+00
  17   17   17     Br   35  --   2.41932330E+02  3.34978776E+01 -2.33746789E+00  7.02045913E+00
  18   18   18     Br   35  --   2.70230935E+02  3.38842766E+01  3.36692489E+00  7.44271456E+00
  19   19   19     Br   35  --   2.81978771E+02  3.40104848E+01  7.11830745E-01  7.41894605E+00
  20   20   20     Br   35  --   2.54702166E+02  3.38829772E+01  1.01403153E+00  7.06453808E+00
  21   21   21     Br   35  --   2.59674213E+02  3.39011705E+01 -1.75858303E+00  7.45009906E+00
  22   22   22     Br   35  --   2.65807488E+02  3.39826454E+01  9.59750557E-01  7.43407818E+00
  23   23   23     Br   35  --   2.81286332E+02  3.41046411E+01  9.40306184E-01  7.45427666E+00
  24   24   24     Br   35  --   2.39810356E+02  3.40369295E+01  8.90270839E-01  7.47016081E+00
  25   25   25     Br   35  --   2.43747557E+02  3.38065933E+01  1.02586916E+00  7.43201416E+00
  26   26   26     Br   35  --   2.26093600E+02  3.50202373E+01  1.02127347E+01  7.04023924E+00
  27   27   27     Br   35  --   2.43383848E+02  3.45405535E+01  1.74578179E+00  7.48265922E+00
  28   28   28     Br   35  --   2.53535319E+02  3.35856490E+01  8.98835915E-01  7.04323221E+00
  29   29   29     Rb   37  --   1.91973085E+02  3.45611028E+01  8.03011684E+00  8.13175176E+00
  30   30   30     Rb   37  --   2.24477617E+02  3.46919020E+01  2.72150168E+00  8.11427906E+00
  31   31   31     Rb   37  --   1.92268771E+02  3.45203959E+01 -1.05997524E+00  8.13464034E+00
  32   32   32     Sb   51  --   1.03186164E+02  4.68383431E+01 -8.68784359E-01  1.31705139E+01
  33   33   33     Sb   51  --   1.67927452E+02  4.83039876E+01  1.61094354E+00  1.35871142E+01
  34   34   34     Sb   51  --   1.02257517E+02  4.62624288E+01 -1.06065217E+00  1.31527961E+01
  35   35   35     Sb   51  --   1.02903460E+02  4.84898009E+01  5.08776086E-01  1.31622425E+01
  36   36   36     Sb   51  --   1.78003244E+02  5.06895078E+01 -2.02761748E+01  1.36010245E+01
------------------------------------------------------------------------------------------------
  Sum                            8.41658879E+03  1.32408083E+03  1.22923893E-12  2.97999996E+02
```

The error bar is the root of the sum of the squares of the two changes in each element's mean. It covers the settings and the choice between these two functionals, and not the choice of how to divide space. The runs have the same k-points, so it doesn't cover those either.

| Element | First run (e) | Lighter settings (e) | HSE06 (e) | ± |
| --- | --- | --- | --- | --- |
| Rb | +0.871 | +0.873 | +0.873 | 0.002 |
| Sb | +1.643 | +1.638 | +1.665 | 0.028 |
| Br | -0.387 | -0.386 | -0.391 | 0.005 |

Hirshfeld's rule divides space otherwise. It shares the density at each point among the atoms in proportion to their free, neutral densities, and usually gives smaller charges. Here it was applied to the smooth valence density of the first run.

```
* Integrated atomic properties
# Integrable properties 1 to 4
# Id   cp   ncp   Name  Z   mult     Volume            Pop             Lap          electrons
  1    1    1      Br   35  --   2.26182741E+02  4.28031527E+01 -5.26199530E-01  7.11284015E+00
  2    2    2      Br   35  --   2.40619615E+02  3.66080945E+01 -5.83268354E-01  7.12509940E+00
  3    3    3      Br   35  --   2.10480588E+02  3.59351317E+01 -6.38900143E-01  7.11743305E+00
  4    4    4      Br   35  --   2.18904013E+02  3.38076513E+01 -7.45674984E-01  7.12421658E+00
  5    5    5      Br   35  --   2.07675549E+02  3.40837365E+01 -6.14585238E-01  7.10922309E+00
  6    6    6      Br   35  --   2.11388274E+02  3.36677785E+01 -5.75911920E-01  7.12104580E+00
  7    7    7      Br   35  --   2.26327046E+02  3.77152493E+01 -6.94076719E-01  7.13256535E+00
  8    8    8      Br   35  --   2.21165993E+02  3.40199361E+01 -6.39481483E-01  7.10352263E+00
  9    9    9      Br   35  --   2.10110106E+02  3.39719440E+01 -6.82383534E-01  7.10036312E+00
  10   10   10     Br   35  --   2.43310986E+02  3.41111434E+01 -5.35792999E-01  7.11244999E+00
  11   11   11     Br   35  --   2.52223384E+02  3.61789007E+01 -4.58244371E-01  7.11745205E+00
  12   12   12     Br   35  --   2.17757422E+02  3.37064171E+01 -6.54330814E-01  7.10142224E+00
  13   13   13     Br   35  --   2.36903897E+02  5.68860878E+01 -6.53550065E-01  7.09725948E+00
  14   14   14     Br   35  --   2.22398656E+02  3.40920213E+01 -6.40577729E-01  7.12446775E+00
  15   15   15     Br   35  --   2.37900689E+02  3.52677284E+01 -5.87647911E-01  7.13097194E+00
  16   16   16     Br   35  --   2.21483455E+02  3.39461237E+01 -6.66577992E-01  7.10227424E+00
  17   17   17     Br   35  --   2.36811576E+02  3.36846909E+01 -6.04787644E-02  7.00995705E+00
  18   18   18     Br   35  --   2.44822726E+02  3.41251770E+01 -4.92516710E-01  7.12761624E+00
  19   19   19     Br   35  --   2.57162126E+02  3.38735970E+01 -4.58781521E-01  7.11329333E+00
  20   20   20     Br   35  --   2.42536206E+02  3.66115491E+01 -1.40440978E-01  7.01879293E+00
  21   21   21     Br   35  --   2.23360536E+02  3.88934881E+01 -6.67707541E-01  7.10632982E+00
  22   22   22     Br   35  --   2.36706679E+02  3.36179085E+01 -5.42716253E-01  7.12660674E+00
  23   23   23     Br   35  --   2.44284873E+02  3.37075534E+01 -6.57787372E-01  7.10764454E+00
  24   24   24     Br   35  --   2.12508542E+02  3.53863575E+01 -6.64460376E-01  7.11979995E+00
  25   25   25     Br   35  --   2.12354004E+02  3.38177885E+01 -6.59466586E-01  7.08008564E+00
  26   26   26     Br   35  --   2.16996942E+02  3.47960258E+01 -1.66231387E-01  6.97941463E+00
  27   27   27     Br   35  --   2.09240397E+02  3.59614139E+01 -7.39587328E-01  7.11218627E+00
  28   28   28     Br   35  --   2.39381144E+02  3.39764954E+01 -1.42471153E-01  7.00742426E+00
  29   29   29     Rb   37  --   2.94167637E+02  3.58980784E+01  1.86998848E+00  8.85008193E+00
  30   30   30     Rb   37  --   3.84674756E+02  3.52798766E+01  1.73657482E+00  8.78290908E+00
  31   31   31     Rb   37  --   3.01382137E+02  3.57963922E+01  1.85046185E+00  8.84788019E+00
  32   32   32     Sb   51  --   1.79963972E+02  4.89252109E+01  2.14456022E+00  1.45373098E+01
  33   33   33     Sb   51  --   2.51974940E+02  4.98241574E+01  1.67451625E+00  1.45824176E+01
  34   34   34     Sb   51  --   1.83365711E+02  4.91174399E+01  2.17405207E+00  1.45361940E+01
  35   35   35     Sb   51  --   1.82415419E+02  4.89814720E+01  2.17045432E+00  1.45305559E+01
  36   36   36     Sb   51  --   2.57646054E+02  4.90562428E+01  1.66924175E+00  1.45908943E+01
------------------------------------------------------------------------------------------------
  Sum                            8.41658879E+03  1.35813201E+03 -1.17741994E-09  2.98000001E+02
```

critic2 took 43.1 s, reading the grids included, with 16 threads (AMD EPYC).

| Element | Valence | Mean N | Hirshfeld charge (e) | Bader charge (e) |
| --- | --- | --- | --- | --- |
| Rb | 9 | 8.827 | +0.173 | +0.871 |
| Sb | 15 | 14.555 | +0.445 | +1.643 |
| Br | 7 | 7.098 | -0.098 | -0.387 |

The nominal charges are oxidation states that were assumed with the composition, and not calculated, so they need not be this structure's. Against them the mean Bader charges are Rb +0.87 for +1 (87%), Sb +1.64 for +5 (33%) and Br -0.39 for -1 (39%).

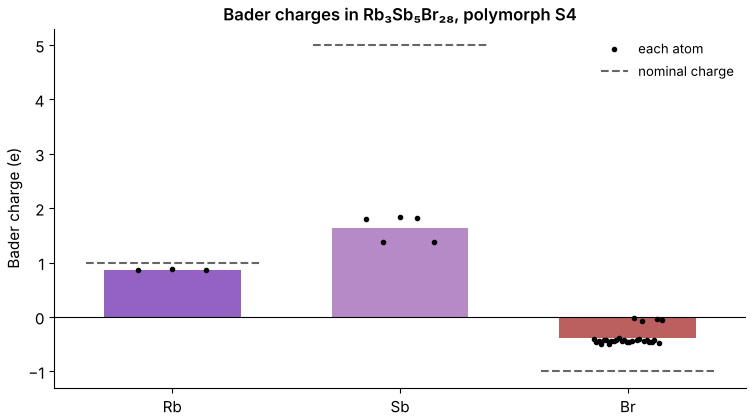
The Bader charge of each atom (dots) and each element's mean (bars), with the assumed nominal charges (dashed).

Neighbours are pairs with no third atom in the sphere that they span, and within 1.2 times either atom's nearest distance, with each distance scaled by the two covalent radii. A contact with under a fifth of the density of the densest one between the same elements is left out, as is one whose line dips twice. Along each pair's straight line the density of all electrons was interpolated, and its least value found. That lies close to the bond critical point of an unbent bond. It is low where closed shells touch, and higher where electrons are shared. Its place divides the distance into two radii.

| Pair | Distance (Å) | In the cell | Least density (e/Å³) | First radius (Å) | Second radius (Å) |
| --- | --- | --- | --- | --- | --- |
| Br17–Br20 | 2.337 | 1 | 0.696 | 1.17 | 1.17 |
| Br26–Br28 | 2.355 | 1 | 0.673 | 1.18 | 1.18 |
| Sb5–Br19 | 2.486 | 1 | 0.574 | 1.17 | 1.32 |
| Sb2–Br18 | 2.507 | 1 | 0.551 | 1.18 | 1.33 |
| Sb3–Br11 | 2.520 | 1 | 0.552 | 1.18 | 1.34 |
| Sb2–Br2 | 2.532 | 1 | 0.529 | 1.19 | 1.34 |
| Sb1–Br1 | 2.544 | 1 | 0.532 | 1.20 | 1.35 |
| Sb5–Br15 | 2.555 | 1 | 0.507 | 1.20 | 1.35 |
| Sb3–Br22 | 2.562 | 1 | 0.515 | 1.20 | 1.36 |
| Sb1–Br16 | 2.566 | 1 | 0.511 | 1.21 | 1.36 |
| Sb5–Br10 | 2.567 | 1 | 0.495 | 1.21 | 1.36 |
| Sb1–Br8 | 2.570 | 1 | 0.507 | 1.21 | 1.36 |
| Sb4–Br12 | 2.570 | 1 | 0.508 | 1.21 | 1.36 |
| Sb4–Br13 | 2.574 | 1 | 0.504 | 1.21 | 1.36 |
| Sb4–Br21 | 2.576 | 1 | 0.503 | 1.21 | 1.37 |
| Sb3–Br24 | 2.578 | 1 | 0.500 | 1.21 | 1.37 |
| Sb4–Br23 | 2.578 | 1 | 0.501 | 1.21 | 1.37 |
| Sb3–Br14 | 2.587 | 1 | 0.493 | 1.22 | 1.37 |
| Sb4–Br5 | 2.590 | 1 | 0.490 | 1.22 | 1.37 |
| Sb2–Br7 | 2.598 | 1 | 0.469 | 1.22 | 1.38 |
| Sb1–Br27 | 2.608 | 1 | 0.475 | 1.23 | 1.38 |
| Sb1–Br25 | 2.615 | 1 | 0.469 | 1.23 | 1.39 |
| Sb3–Br3 | 2.616 | 1 | 0.470 | 1.23 | 1.39 |
| Sb3–Br6 | 2.623 | 1 | 0.459 | 1.23 | 1.39 |
| Sb1–Br9 | 2.624 | 1 | 0.464 | 1.23 | 1.39 |
| Sb4–Br4 | 2.632 | 1 | 0.453 | 1.24 | 1.39 |
| Rb1–Br24 | 3.516 | 1 | 0.060 | 1.65 | 1.86 |
| Rb1–Br6 | 3.523 | 1 | 0.060 | 1.66 | 1.87 |
| Rb3–Br14 | 3.540 | 1 | 0.059 | 1.66 | 1.88 |
| Rb3–Br12 | 3.546 | 1 | 0.057 | 1.67 | 1.88 |
| Rb2–Br4 | 3.561 | 1 | 0.055 | 1.67 | 1.89 |
| Rb1–Br20 | 3.578 | 1 | 0.054 | 1.68 | 1.90 |
| Rb3–Br16 | 3.596 | 1 | 0.051 | 1.69 | 1.91 |
| Rb3–Br24 | 3.599 | 1 | 0.052 | 1.69 | 1.91 |
| Rb2–Br25 | 3.617 | 1 | 0.048 | 1.70 | 1.92 |
| Rb3–Br27 | 3.620 | 1 | 0.048 | 1.70 | 1.92 |
| Rb2–Br21 | 3.628 | 1 | 0.048 | 1.71 | 1.92 |
| Rb1–Br27 | 3.644 | 1 | 0.046 | 1.71 | 1.93 |
| Rb3–Br28 | 3.647 | 1 | 0.046 | 1.71 | 1.93 |
| Rb1–Br5 | 3.653 | 1 | 0.046 | 1.72 | 1.94 |
| Rb1–Br22 | 3.658 | 1 | 0.046 | 1.72 | 1.94 |
| Rb3–Br25 | 3.683 | 1 | 0.043 | 1.73 | 1.95 |
| Rb2–Br12 | 3.684 | 1 | 0.043 | 1.73 | 1.95 |
| Rb3–Br3 | 3.687 | 1 | 0.044 | 1.73 | 1.95 |
| Rb2–Br2 | 3.695 | 1 | 0.043 | 1.74 | 1.96 |
| Rb2–Br23 | 3.703 | 1 | 0.042 | 1.74 | 1.96 |
| Rb3–Br8 | 3.707 | 1 | 0.041 | 1.74 | 1.96 |
| Rb1–Br16 | 3.713 | 1 | 0.041 | 1.75 | 1.97 |
| Rb3–Br13 | 3.727 | 1 | 0.041 | 1.75 | 1.98 |
| Rb1–Br21 | 3.741 | 1 | 0.038 | 1.76 | 1.98 |
| Rb2–Br8 | 3.743 | 1 | 0.039 | 1.76 | 1.98 |
| Rb1–Br9 | 3.748 | 1 | 0.038 | 1.76 | 1.99 |
| Rb3–Br23 | 3.752 | 1 | 0.038 | 1.76 | 1.99 |
| Rb1–Br14 | 3.776 | 1 | 0.036 | 1.77 | 2.00 |
| Rb1–Br4 | 3.792 | 1 | 0.035 | 1.78 | 2.01 |
| Rb2–Br9 | 3.854 | 1 | 0.031 | 1.81 | 2.04 |
| Rb2–Br7 | 3.914 | 1 | 0.028 | 1.84 | 2.07 |
| Rb1–Br26 | 4.137 | 1 | 0.019 | 1.94 | 2.19 |

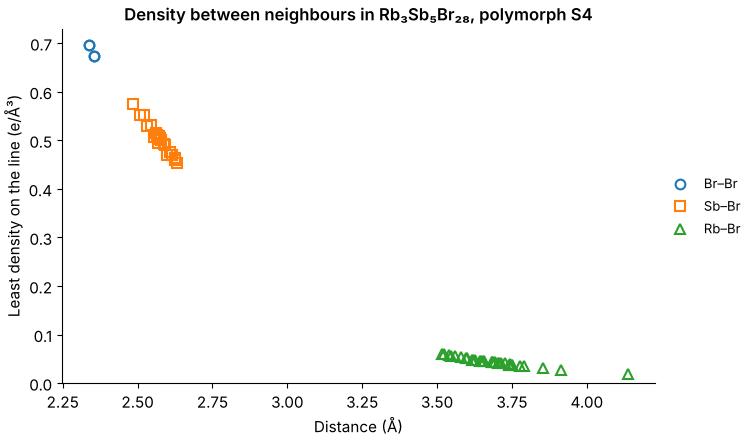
The least electron density on the straight line between each pair of neighbours, against their distance.

This is the density in e/Å³ along the densest contact of each pair of elements, against the share of the way from the first atom to the second.

| Share | Br–Br, 2.34 Å | Sb–Br, 2.49 Å | Rb–Br, 3.52 Å |
| --- | --- | --- | --- |
| 0.15 | 28.1 | 27 | 4.06 |
| 0.20 | 7.05 | 12.8 | 2 |
| 0.25 | 2.45 | 4.89 | 1.03 |
| 0.30 | 1.4 | 1.96 | 0.478 |
| 0.35 | 1.03 | 0.987 | 0.214 |
| 0.40 | 0.839 | 0.667 | 0.102 |
| 0.45 | 0.732 | 0.579 | 0.0636 |
| 0.50 | 0.696 | 0.587 | 0.0643 |
| 0.55 | 0.735 | 0.661 | 0.0948 |
| 0.60 | 0.846 | 0.804 | 0.164 |
| 0.65 | 1.04 | 1.02 | 0.296 |
| 0.70 | 1.41 | 1.35 | 0.536 |
| 0.75 | 2.46 | 2.09 | 0.939 |
| 0.80 | 7.05 | 5.21 | 1.61 |
| 0.85 | 28.1 | 21.5 | 4.06 |

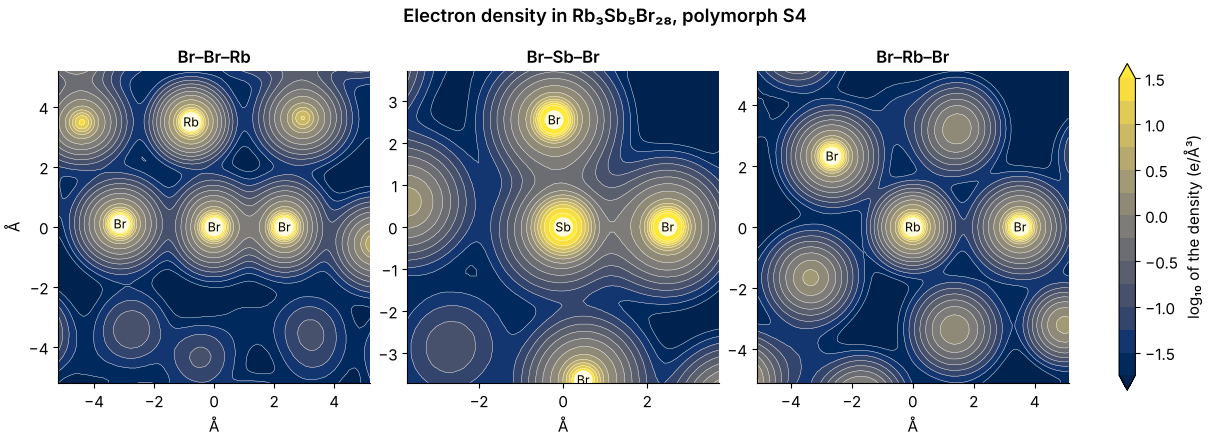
The density of all electrons in planes through Br–Br–Rb, Br–Sb–Br and Br–Rb–Br, with contours a quarter of a decade apart. Atoms within 0.35 Å of a plane are labelled.

The electron localisation function, ELF, is near 1 where electrons pair, 0.5 in a uniform gas, and near 0 between closed shells. It was found from the smooth valence orbitals on a grid of 56×80×80 points, so it is only qualitative near a nucleus, and means nothing inside the cores. These are its values along the same lines.

| Share | Br–Br | Sb–Br | Rb–Br |
| --- | --- | --- | --- |
| 0.25 | 0.62 | 0.16 | 0.88 |
| 0.30 | 0.67 | 0.30 | 0.81 |
| 0.35 | 0.70 | 0.38 | 0.54 |
| 0.40 | 0.71 | 0.41 | 0.14 |
| 0.45 | 0.70 | 0.48 | 0.03 |
| 0.50 | 0.69 | 0.62 | 0.05 |
| 0.55 | 0.70 | 0.72 | 0.32 |
| 0.60 | 0.72 | 0.78 | 0.72 |
| 0.65 | 0.71 | 0.79 | 0.85 |
| 0.70 | 0.68 | 0.78 | 0.90 |
| 0.75 | 0.62 | 0.73 | 0.91 |

| Pair | Mean ELF where the density is least |
| --- | --- |
| Br–Br | 0.69 |
| Sb–Br | 0.54 |
| Rb–Br | 0.02 |

Its maxima above 0.6 that lie over 0.45 Å from every nucleus mark bonding pairs, lone pairs, or the closed outer shell of an anion or a cation. One this close to a heavy atom can lie inside its core. In a void with almost no density the function is unreliable. Those over 0.5 Å beyond the nearest atom's covalent radius aren't listed. This is the highest beside each site.

| Nearest site | ELF | Fractional position | Distance (Å) | Next nearest | Its distance (Å) |
| --- | --- | --- | --- | --- | --- |
| Br17 | 0.93 | 0.321 0.550 0.312 | 0.82 | Br20 | 2.60 |
| Br26 | 0.93 | 0.536 0.388 0.912 | 0.84 | Br28 | 2.60 |
| Br28 | 0.93 | 0.839 0.362 0.962 | 0.83 | Br26 | 2.56 |
| Br20 | 0.93 | 0.571 0.462 0.125 | 0.86 | Br17 | 2.62 |
| Br12 | 0.92 | 0.571 0.775 0.362 | 0.87 | Sb4 | 2.89 |
| Br1 | 0.92 | 0.196 0.362 0.875 | 0.84 | Sb1 | 2.83 |
| Br23 | 0.92 | 0.964 0.762 0.362 | 0.82 | Sb4 | 2.89 |
| Br8 | 0.92 | 0.393 0.250 0.088 | 0.85 | Sb1 | 2.93 |
| Br14 | 0.92 | 0.125 0.675 0.138 | 0.80 | Sb3 | 2.91 |
| Br16 | 0.92 | 0.589 0.112 0.788 | 0.85 | Sb1 | 2.87 |
| Br11 | 0.92 | 0.018 0.425 0.062 | 0.82 | Sb3 | 2.82 |
| Br21 | 0.92 | 0.714 0.012 0.600 | 0.84 | Sb4 | 2.87 |
| Br22 | 0.92 | 0.964 0.662 0.750 | 0.81 | Sb3 | 2.81 |
| Br24 | 0.92 | 0.732 0.675 0.138 | 0.85 | Sb3 | 2.91 |
| Br25 | 0.92 | 0.000 0.100 0.125 | 0.81 | Sb1 | 2.87 |
| Br5 | 0.92 | 0.768 0.662 0.612 | 0.80 | Sb4 | 2.87 |
| Br6 | 0.92 | 0.286 0.650 0.750 | 0.85 | Sb3 | 2.88 |
| Br13 | 0.91 | 0.571 0.150 0.338 | 0.82 | Sb4 | 2.88 |
| Br15 | 0.91 | 0.589 0.300 0.450 | 0.80 | Sb5 | 2.81 |
| Br19 | 0.91 | 0.750 0.500 0.325 | 0.86 | Sb5 | 2.78 |
| Br10 | 0.91 | 0.286 0.562 0.575 | 0.81 | Sb5 | 2.87 |
| Br27 | 0.91 | 0.107 0.038 0.912 | 0.84 | Rb3 | 2.78 |
| Br4 | 0.91 | 0.393 0.912 0.650 | 0.82 | Sb4 | 2.86 |
| Br2 | 0.91 | 0.321 0.300 0.338 | 0.85 | Sb2 | 2.79 |
| Br3 | 0.91 | 0.054 0.888 0.738 | 0.83 | Sb3 | 2.96 |
| Br9 | 0.91 | 0.250 0.888 0.150 | 0.84 | Sb1 | 2.90 |
| Br18 | 0.91 | 0.036 0.462 0.650 | 0.85 | Sb2 | 2.83 |
| Br7 | 0.91 | 0.893 0.162 0.700 | 0.83 | Sb2 | 2.88 |
| Rb2 | 0.90 | 0.214 0.050 0.375 | 0.76 | Br2 | 3.12 |
| Rb1 | 0.90 | 0.554 0.725 0.862 | 0.77 | Br5 | 3.15 |
| Rb3 | 0.90 | 0.857 0.025 0.000 | 0.76 | Br27 | 3.06 |
| Sb5 | 0.85 | 0.661 0.388 0.675 | 1.45 | Br26 | 2.82 |
| Sb2 | 0.79 | 0.286 0.188 0.638 | 1.37 | Br27 | 2.72 |

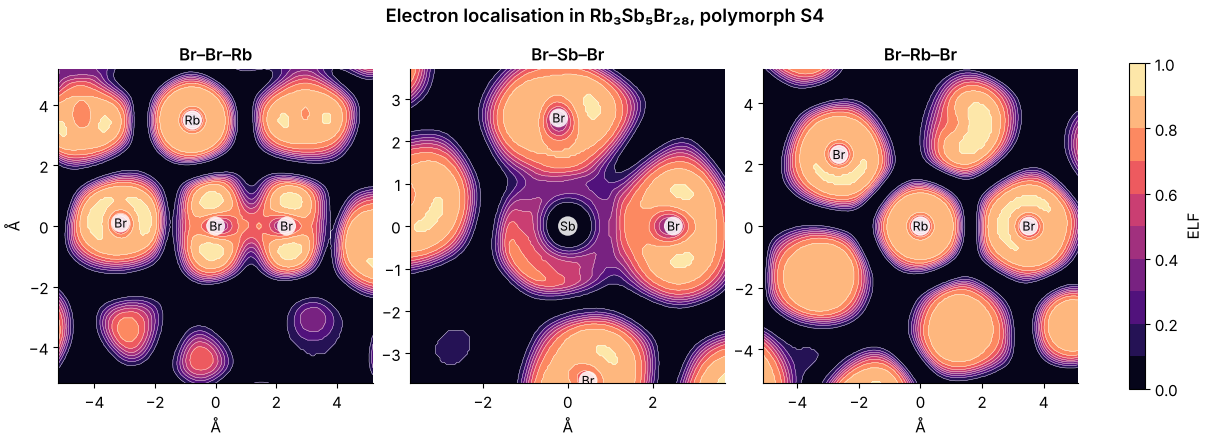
The electron localisation function of the valence electrons in planes through Br–Br–Rb, Br–Sb–Br and Br–Rb–Br. Atoms within 0.35 Å of a plane are labelled, and values inside their cores mean nothing. Any specks or ragged edges where the density is low are numerical noise.

VASP averages an electron's electrostatic energy in the smooth density over a small sphere round each nucleus. Between atoms of one element, a lower energy tends to bind the core electrons more tightly. It isn't a core level, which also feels exchange and correlation, and the true shape of the atom's own shells inside its sphere. So calculated core levels can split by more or less. These are VASP's values in eV, with the atoms in order of atomic number.

```
 average (electrostatic) potential at core
       1 -69.4985       2 -69.3042       3 -69.3640       4 -69.6078       5 -69.5857
       6 -69.3937       7 -69.4788       8 -69.5961       9 -69.5911      10 -69.3704
      11 -69.1361      12 -69.6016      13 -69.5497      14 -69.2172      15 -69.3454
      16 -69.6571      17 -69.7932      18 -69.2865      19 -69.1591      20 -69.7876
      21 -69.6033      22 -69.1963      23 -69.5468      24 -69.2813      25 -69.8377
      26 -70.2888      27 -69.6694      28 -70.1049      29 -59.7780      30 -60.2163
      31 -59.8215      32 -93.5553      33 -92.4269      34 -93.2311      35 -93.5627
      36 -92.4022
```

| Site | Energy at the core (eV) | Below the element's mean (eV) | Madelung potential of the Bader charges (V) | Of the nominal charges (V) |
| --- | --- | --- | --- | --- |
| Rb1 | -59.778 | -0.16 | -5.02 | -9.06 |
| Rb2 | -60.216 | +0.28 | -5.25 | -6.35 |
| Rb3 | -59.822 | -0.12 | -4.77 | -8.02 |
| Sb1 | -93.555 | +0.52 | -11.43 | -31.03 |
| Sb2 | -92.427 | -0.61 | -9.34 | -25.69 |
| Sb3 | -93.231 | +0.20 | -12.71 | -35.08 |
| Sb4 | -93.563 | +0.53 | -12.06 | -30.88 |
| Sb5 | -92.402 | -0.63 | -9.58 | -27.54 |
| Br1 | -69.499 | -0.03 | +4.67 | +14.60 |
| Br2 | -69.304 | -0.23 | +3.11 | +10.10 |
| Br3 | -69.364 | -0.17 | +4.09 | +10.45 |
| Br4 | -69.608 | +0.08 | +5.61 | +15.46 |
| Br5 | -69.586 | +0.06 | +4.19 | +11.78 |
| Br6 | -69.394 | -0.14 | +4.00 | +8.42 |
| Br7 | -69.479 | -0.05 | +4.18 | +15.57 |
| Br8 | -69.596 | +0.07 | +4.64 | +8.44 |
| Br9 | -69.591 | +0.06 | +4.29 | +7.62 |
| Br10 | -69.370 | -0.16 | +2.56 | +10.13 |
| Br11 | -69.136 | -0.39 | +2.90 | +6.24 |
| Br12 | -69.602 | +0.07 | +4.59 | +10.68 |
| Br13 | -69.550 | +0.02 | +3.99 | +9.30 |
| Br14 | -69.217 | -0.31 | +4.26 | +6.93 |
| Br15 | -69.345 | -0.19 | +3.98 | +16.26 |
| Br16 | -69.657 | +0.13 | +5.26 | +13.39 |
| Br17 | -69.793 | +0.26 | -2.21 | -3.04 |
| Br18 | -69.287 | -0.24 | +3.01 | +13.11 |
| Br19 | -69.159 | -0.37 | +2.42 | +10.68 |
| Br20 | -69.788 | +0.26 | -1.18 | -5.88 |
| Br21 | -69.603 | +0.07 | +4.53 | +12.17 |
| Br22 | -69.196 | -0.33 | +3.72 | +7.68 |
| Br23 | -69.547 | +0.02 | +4.24 | +9.44 |
| Br24 | -69.281 | -0.25 | +4.43 | +7.19 |
| Br25 | -69.838 | +0.31 | +4.44 | +8.07 |
| Br26 | -70.289 | +0.76 | -0.56 | -1.29 |
| Br27 | -69.669 | +0.14 | +6.02 | +15.30 |
| Br28 | -70.105 | +0.57 | -0.41 | -1.55 |

The Madelung potentials are Ewald sums over point charges at the other nuclei. A higher one binds electrons more tightly, but it leaves out the atom's own charge and the shapes of its neighbours, so it need not follow small shifts. Their energy, E = ½ Σ qV, is -2.07 eV per atom with the Bader charges and -14.19 with the nominal ones.

## Thermal expansion and heat capacity of polymorph S4

The phonons here are calculated in the learned interatomic potential that was used for the structure search.

A harmonic crystal doesn't expand. A real one does because its frequencies change with strain, so that straining it can lower the phonons' free energy at the cost of some elastic energy. Two routes are taken. The first expands to first order about the static structure, which gives every direction. The second finds the least of the free energy over several volumes, which also gives the bulk modulus against temperature, but it keeps the static shape of the cell at each volume. Neither includes the change of frequency that the phonons' own amplitudes bring.

### Polymorph S4

The structure (P1, 36 atoms) was taken from DFT and relaxed again in the learned potential, since phonons need a structure at rest in the forces that are used. Its volume went from 34.645 to 34.199 Å³ per atom, a change of −1.3%, and the furthest that an atom moved within the cell was 0.151 Å. The conventional cell is then a = 9.247, b = 12.537 and c = 12.688 Å, with α = 66.3°, β = 69.1° and γ = 71.4°.

The force constants come from moving each of the 36 atoms of the primitive cell by ±0.02 Å along three axes, in a supercell of 1224 atoms whose shortest repeat is 36.2 Å. On a mesh of 10×8×8 wave vectors, which avoids Γ, the frequencies reach 9.10 THz and average 3.18 THz. The lowest is 0.06 THz, so none is imaginary.

The mesh's modes are spread as follows, per atom of the crystal. Each mode is divided among the elements by their shares of its kinetic energy.

| Frequency (THz) | All | Br | Rb | Sb |
| --- | --- | --- | --- | --- |
| 0.00 to 0.30 | 0.0089 | 0.0063 | 0.0007 | 0.0019 |
| 0.30 to 0.61 | 0.1048 | 0.0761 | 0.0077 | 0.0209 |
| 0.61 to 0.91 | 0.2145 | 0.1697 | 0.0177 | 0.0271 |
| 0.91 to 1.21 | 0.2655 | 0.2146 | 0.0209 | 0.0301 |
| 1.21 to 1.52 | 0.2634 | 0.2012 | 0.0351 | 0.0270 |
| 1.52 to 1.82 | 0.2256 | 0.1380 | 0.0702 | 0.0174 |
| 1.82 to 2.12 | 0.1603 | 0.0892 | 0.0656 | 0.0054 |
| 2.12 to 2.43 | 0.1811 | 0.1665 | 0.0120 | 0.0025 |
| 2.43 to 2.73 | 0.2510 | 0.2280 | 0.0136 | 0.0093 |
| 2.73 to 3.03 | 0.0472 | 0.0434 | 0.0005 | 0.0033 |
| 3.03 to 3.34 | 0.2222 | 0.2054 | 0.0017 | 0.0152 |
| 3.34 to 3.64 | 0.1678 | 0.1462 | 0.0027 | 0.0189 |
| 3.64 to 3.94 | 0.1631 | 0.1315 | 0.0010 | 0.0306 |
| 3.94 to 4.25 | 0.0024 | 0.0020 | 0.0000 | 0.0004 |
| 4.85 to 5.16 | 0.0616 | 0.0609 | 0.0000 | 0.0007 |
| 5.16 to 5.46 | 0.1050 | 0.1042 | 0.0001 | 0.0007 |
| 5.76 to 6.07 | 0.0833 | 0.0828 | 0.0000 | 0.0005 |
| 6.37 to 6.67 | 0.0278 | 0.0170 | 0.0000 | 0.0108 |
| 6.67 to 6.98 | 0.0470 | 0.0269 | 0.0000 | 0.0201 |
| 6.98 to 7.28 | 0.1227 | 0.0607 | 0.0001 | 0.0619 |
| 7.28 to 7.58 | 0.1118 | 0.0529 | 0.0001 | 0.0588 |
| 7.58 to 7.89 | 0.1028 | 0.0520 | 0.0001 | 0.0507 |
| 7.89 to 8.19 | 0.0047 | 0.0026 | 0.0000 | 0.0021 |
| 8.79 to 9.10 | 0.0556 | 0.0552 | 0.0000 | 0.0003 |

#### Heat capacity and entropy

With x = hν/kT, a mode adds k·x²eˣ/(eˣ − 1)² to the heat capacity, k[x/(eˣ − 1) − ln(1 − e⁻ˣ)] to the entropy, and hν/2 + kT ln(1 − e⁻ˣ) to the free energy. These are averaged over the mesh, and given per atom. The mean square frequency is 15.32 THz², which corresponds to a Debye temperature of (h/k)·√(5⟨ν²⟩/3) = 243 K.

| T (K) | Free energy (meV) | Energy (meV) | Entropy (k) | Cv (k) | Cv (J/(g K)) |
| --- | --- | --- | --- | --- | --- |
| 0 | 19.76 | 19.76 | 0.0000 | 0.0000 | 0.0000 |
| 30 | 19.05 | 21.00 | 0.7540 | 1.1146 | 0.1075 |
| 40 | 18.24 | 22.10 | 1.1213 | 1.4409 | 0.1390 |
| 50 | 17.12 | 23.46 | 1.4712 | 1.6946 | 0.1635 |
| 75 | 13.09 | 27.62 | 2.2482 | 2.1300 | 0.2055 |
| 100 | 7.52 | 32.52 | 2.9005 | 2.3962 | 0.2312 |
| 125 | 0.66 | 37.87 | 3.4547 | 2.5649 | 0.2474 |
| 150 | −7.31 | 43.53 | 3.9327 | 2.6752 | 0.2581 |
| 200 | −26.02 | 55.36 | 4.7219 | 2.8023 | 0.2704 |
| 250 | −47.77 | 67.59 | 5.3550 | 2.8684 | 0.2767 |
| 300 | −72.01 | 80.04 | 5.8817 | 2.9065 | 0.2804 |
| 350 | −98.35 | 92.62 | 6.3316 | 2.9303 | 0.2827 |
| 400 | −126.49 | 105.28 | 6.7240 | 2.9461 | 0.2842 |
| 450 | −156.23 | 118.00 | 7.0717 | 2.9571 | 0.2853 |
| 500 | −187.38 | 130.76 | 7.3837 | 2.9650 | 0.2861 |
| 600 | −253.41 | 156.36 | 7.9253 | 2.9755 | 0.2871 |
| 700 | −323.74 | 182.03 | 8.3844 | 2.9818 | 0.2877 |
| 800 | −397.74 | 207.74 | 8.7829 | 2.9860 | 0.2881 |
| 900 | −474.97 | 233.48 | 9.1348 | 2.9888 | 0.2884 |
| 1000 | −555.07 | 259.25 | 9.4498 | 2.9909 | 0.2885 |

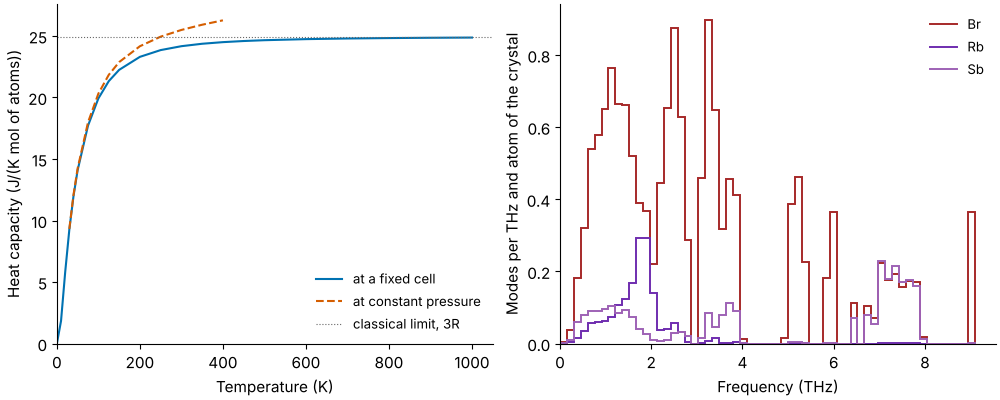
The lattice's heat capacity in S4 (left), and the density of the phonons from which it comes, divided among the elements by their shares of each mode's kinetic energy (right). The curve at constant pressure ends before the strain from warming passes 1.7% in the mean or 3% in one direction.

#### Stiffness

The cell was strained by ±0.6% in each of the six Voigt directions, with shears as engineering strains, and its atoms were relaxed each time. x, y and z are the Cartesian axes in which the conventional cell's unit vectors are a = (1.000, 0.000, 0.000), b = (0.318, 0.948, 0.000), c = (0.358, 0.304, 0.883). Stresses are in GPa, and positive in tension.

| Strain | xx | yy | zz | yz | xz | xy | Energy (meV/atom) | Largest shift (Å) |
| --- | --- | --- | --- | --- | --- | --- | --- | --- |
| +xx | 0.116 | 0.047 | 0.054 | −0.005 | 0.001 | −0.003 | 0.075 | 0.022 |
| −xx | −0.122 | −0.050 | −0.057 | 0.006 | −0.001 | 0.003 | 0.078 | 0.023 |
| +yy | 0.047 | 0.092 | 0.033 | 0.004 | −0.003 | −0.002 | 0.059 | 0.035 |
| −yy | −0.050 | −0.101 | −0.036 | −0.004 | 0.004 | 0.002 | 0.064 | 0.034 |
| +zz | 0.053 | 0.033 | 0.105 | 0.011 | 0.003 | 0.001 | 0.068 | 0.022 |
| −zz | −0.058 | −0.036 | −0.111 | −0.012 | −0.003 | −0.001 | 0.072 | 0.025 |
| +yz | −0.006 | 0.003 | 0.010 | 0.029 | 0.003 | 0.002 | 0.019 | 0.016 |
| −yz | 0.005 | −0.005 | −0.012 | −0.030 | −0.003 | −0.002 | 0.019 | 0.017 |
| +xz | 0.000 | −0.005 | 0.001 | 0.002 | 0.034 | −0.003 | 0.023 | 0.014 |
| −xz | −0.001 | 0.003 | −0.004 | −0.003 | −0.034 | 0.003 | 0.023 | 0.014 |
| +xy | −0.004 | −0.003 | 0.001 | 0.002 | −0.003 | 0.032 | 0.021 | 0.018 |
| −xy | 0.002 | 0.001 | −0.001 | −0.002 | 0.003 | −0.032 | 0.021 | 0.018 |

Each column of the stiffness is the difference between two such stresses over 0.012. So C₁₁ = (0.116 − (−0.122))/0.012 = 19.9 GPa. Making the matrix symmetric and giving it the relaxed structure's symmetry changes no entry by more than 0.1 GPa.

| C (GPa) | xx | yy | zz | yz | xz | xy |
| --- | --- | --- | --- | --- | --- | --- |
| xx | 19.9 | 8.1 | 9.2 | −0.9 | 0.1 | −0.5 |
| yy | 8.1 | 16.1 | 5.7 | 0.7 | −0.6 | −0.3 |
| zz | 9.2 | 5.7 | 18.0 | 1.8 | 0.5 | 0.1 |
| yz | −0.9 | 0.7 | 1.8 | 4.9 | 0.4 | 0.4 |
| xz | 0.1 | −0.6 | 0.5 | 0.4 | 5.7 | −0.5 |
| xy | −0.5 | −0.3 | 0.1 | 0.4 | −0.5 | 5.3 |

Its least eigenvalue is 3.9 GPa, so it resists every strain. Its inverse is the compliance S, and one over the sum of S's upper left nine entries is the static bulk modulus under even pressure, 10.7 GPa.

#### Grüneisen parameters

The force constants were calculated again in each of the twelve strained cells. A mode with eigenvector e and angular frequency ω then has γᵢ = −⟨e|∂D/∂εᵢ|e⟩/(2ω²) = −∂ln ω/∂εᵢ, where D is the dynamical matrix, and its volume parameter is the mean of γ along x, y and z. The optical modes at Γ are these. Modes within 0.005 THz share their mean. No separate long-range electric term is added to the phonons, so the splitting of longitudinal from transverse optical modes is missing at Γ and rough near it.

| Mode | THz | Mostly | γ xx | γ yy | γ zz | γ volume |
| --- | --- | --- | --- | --- | --- | --- |
| 4 | 0.47 | Br 72% | 8.97 | −2.04 | −2.65 | 1.43 |
| 5 | 0.48 | Br 74% | 3.19 | 1.73 | 3.46 | 2.79 |
| 6 | 0.67 | Br 79% | 2.03 | 4.17 | 1.98 | 2.72 |
| 7 | 0.71 | Br 74% | 3.00 | 1.59 | 3.10 | 2.56 |
| 8 | 0.74 | Br 78% | 5.80 | −0.03 | 1.42 | 2.40 |
| 9 | 0.80 | Br 81% | 2.75 | 2.46 | 2.90 | 2.71 |
| 10 | 0.83 | Br 87% | 1.84 | 0.55 | 1.11 | 1.17 |
| 11 | 0.84 | Br 76% | 4.36 | 1.32 | 1.49 | 2.39 |
| 12 | 0.89 | Br 83% | 3.05 | 2.61 | 3.71 | 3.12 |
| 13 | 0.96 | Br 84% | 2.47 | 3.13 | 2.28 | 2.63 |
| 14 | 1.00 | Br 81% | 3.52 | 1.57 | 2.45 | 2.51 |
| 15 | 1.01 | Br 82% | 2.79 | 2.97 | 2.58 | 2.78 |
| 16 | 1.04 | Br 89% | 2.42 | 2.08 | 2.08 | 2.19 |
| 17 | 1.04 | Br 77% | 2.42 | 2.08 | 2.08 | 2.19 |
| 18 | 1.07 | Br 85% | 2.99 | 1.32 | 1.23 | 1.85 |
| 19 | 1.11 | Br 87% | 3.47 | 1.37 | 2.20 | 2.34 |
| 20 | 1.17 | Br 84% | 2.58 | 1.55 | 2.44 | 2.19 |
| 21 | 1.22 | Br 67% | 2.86 | 2.14 | 1.13 | 2.04 |
| 22 | 1.26 | Br 81% | 3.32 | 1.83 | 2.70 | 2.62 |
| 23 | 1.26 | Br 68% | 2.53 | 3.12 | 1.77 | 2.47 |
| 24 | 1.28 | Br 77% | 2.29 | 3.11 | 1.90 | 2.44 |
| 25 | 1.31 | Br 72% | 3.35 | 1.65 | 3.17 | 2.72 |
| 26 | 1.34 | Br 72% | 3.00 | 2.61 | 2.62 | 2.74 |
| 27 | 1.37 | Br 73% | 3.56 | 1.73 | 2.10 | 2.46 |
| 28 | 1.43 | Br 65% | 2.36 | 2.13 | 3.49 | 2.66 |
| 29 | 1.45 | Br 77% | 2.94 | 2.41 | 2.44 | 2.60 |
| 30 | 1.47 | Br 76% | 2.32 | 2.20 | 2.35 | 2.29 |
| 31 | 1.49 | Br 78% | 3.13 | 3.05 | 1.95 | 2.71 |
| 32 | 1.57 | Br 84% | 3.62 | 0.94 | 1.65 | 2.07 |
| 33 | 1.61 | Br 61% | 2.43 | 2.10 | 2.49 | 2.34 |
| 34 | 1.63 | Br 76% | 3.14 | 1.60 | 2.24 | 2.33 |
| 35 | 1.66 | Br 58% | 2.83 | 1.67 | 2.24 | 2.25 |
| 36 | 1.67 | Br 65% | 2.86 | 1.21 | 2.19 | 2.09 |
| 37 | 1.70 | Br 60% | 2.89 | 1.40 | 1.09 | 1.79 |
| 38 | 1.76 | Rb 55% | 2.81 | 2.65 | 1.23 | 2.23 |
| 39 | 1.78 | Rb 65% | 1.99 | 1.26 | 2.16 | 1.80 |
| 40 | 1.86 | Br 57% | 1.92 | 1.50 | 3.16 | 2.19 |
| 41 | 1.87 | Br 82% | 2.73 | 1.34 | 2.09 | 2.06 |
| 42 | 1.90 | Br 49% | 2.27 | 1.16 | 2.60 | 2.01 |
| 43 | 1.93 | Br 52% | 1.67 | 1.36 | 2.67 | 1.90 |
| 44 | 1.96 | Rb 50% | 1.66 | 2.03 | 1.66 | 1.78 |
| 45 | 2.00 | Br 86% | 2.49 | −0.29 | 0.61 | 0.94 |
| 46 | 2.18 | Br 94% | 1.58 | 1.24 | 1.24 | 1.35 |
| 47 | 2.21 | Br 93% | 0.94 | 1.46 | 0.61 | 1.00 |
| 48 | 2.27 | Br 93% | 1.50 | 1.53 | 0.87 | 1.30 |
| 49 | 2.31 | Br 92% | 1.09 | 1.05 | 1.02 | 1.05 |
| 50 | 2.36 | Br 90% | 1.42 | 0.54 | 1.07 | 1.01 |
| 51 | 2.42 | Br 94% | 1.30 | 1.31 | 1.50 | 1.37 |
| 52 | 2.44 | Br 91% | 1.40 | 1.71 | 0.82 | 1.31 |
| 53 | 2.45 | Br 92% | 0.75 | 0.74 | 1.02 | 0.84 |
| 54 | 2.49 | Br 91% | 1.38 | 1.20 | 1.17 | 1.25 |
| 55 | 2.50 | Br 88% | 1.22 | 1.09 | 1.79 | 1.37 |
| 56 | 2.55 | Br 95% | 1.21 | 1.35 | 1.05 | 1.20 |
| 57 | 2.60 | Br 91% | 1.21 | 1.26 | 0.61 | 1.02 |
| 58 | 2.63 | Br 93% | 1.53 | 0.87 | 0.91 | 1.10 |
| 59 | 2.66 | Br 92% | 1.63 | 1.13 | 0.88 | 1.21 |
| 60 | 2.68 | Br 86% | 1.66 | 1.07 | 0.91 | 1.22 |
| 61 | 2.74 | Br 90% | 1.38 | 0.79 | 0.44 | 0.87 |
| 62 | 2.79 | Br 89% | 1.14 | 0.52 | 0.69 | 0.79 |
| 63 | 3.13 | Br 95% | 0.27 | 0.38 | 0.42 | 0.36 |
| 64 | 3.16 | Br 92% | 0.39 | 0.22 | 0.28 | 0.30 |
| 65 | 3.17 | Br 97% | 0.39 | 0.34 | 0.39 | 0.37 |
| 66 | 3.18 | Br 98% | 0.39 | 0.34 | 0.39 | 0.37 |
| 67 | 3.20 | Br 86% | 0.29 | 0.22 | 0.32 | 0.28 |
| 68 | 3.24 | Br 97% | 0.57 | 0.39 | 0.38 | 0.45 |
| 69 | 3.27 | Br 83% | 0.60 | 0.39 | 0.35 | 0.45 |
| 70 | 3.30 | Br 92% | 0.74 | 0.38 | 0.47 | 0.53 |
| 71 | 3.34 | Br 95% | 0.55 | 0.48 | 0.53 | 0.52 |
| 72 | 3.38 | Br 93% | 0.73 | 0.48 | 0.39 | 0.53 |
| 73 | 3.41 | Br 95% | 0.77 | 0.61 | 0.79 | 0.72 |
| 74 | 3.48 | Br 82% | 0.17 | 0.09 | 0.33 | 0.20 |
| 75 | 3.58 | Br 78% | 0.14 | 0.11 | 0.10 | 0.11 |
| 76 | 3.63 | Br 82% | 0.17 | 0.25 | 0.38 | 0.27 |
| 77 | 3.64 | Br 80% | 0.41 | 0.27 | −0.10 | 0.19 |
| 78 | 3.65 | Br 79% | 0.15 | 0.17 | 0.30 | 0.21 |
| 79 | 3.77 | Br 78% | 0.46 | 0.28 | 0.48 | 0.41 |
| 80 | 3.80 | Br 81% | 0.61 | 0.13 | 0.27 | 0.34 |
| 81 | 3.81 | Br 80% | 0.41 | 0.41 | 0.24 | 0.36 |
| 82 | 3.93 | Br 83% | 0.95 | 0.52 | 0.23 | 0.57 |
| 83 | 5.02 | Br 99% | 0.25 | 0.06 | 0.34 | 0.22 |
| 84 | 5.07 | Br 99% | 0.19 | 0.19 | 0.24 | 0.21 |
| 85 | 5.20 | Br 99% | 0.66 | 0.27 | 0.49 | 0.47 |
| 86 | 5.27 | Br 99% | 0.35 | 0.34 | 0.19 | 0.29 |
| 87 | 5.29 | Br 100% | 0.55 | 0.32 | 0.48 | 0.45 |
| 88 | 5.31 | Br 99% | 0.47 | 0.31 | 0.49 | 0.42 |
| 89 | 5.89 | Br 99% | 0.25 | 0.17 | 0.21 | 0.21 |
| 90 | 5.94 | Br 99% | 0.22 | 0.21 | 0.28 | 0.24 |
| 91 | 5.99 | Br 99% | 0.38 | 0.22 | 0.20 | 0.27 |
| 92 | 6.44 | Br 61% | −0.06 | −0.31 | −0.17 | −0.18 |
| 93 | 6.68 | Br 58% | −0.09 | −0.39 | −0.23 | −0.24 |
| 94 | 6.94 | Br 57% | −0.06 | −0.14 | −0.03 | −0.08 |
| 95 | 7.01 | Sb 51% | 0.04 | 0.01 | 0.30 | 0.12 |
| 96 | 7.04 | Sb 52% | 0.45 | 0.05 | 0.27 | 0.26 |
| 97 | 7.11 | Br 51% | 0.03 | 0.02 | 0.32 | 0.12 |
| 98 | 7.20 | Sb 51% | 0.04 | 0.15 | 0.22 | 0.13 |
| 99 | 7.30 | Sb 53% | 0.31 | 0.19 | 0.15 | 0.22 |
| 100 | 7.33 | Sb 53% | 0.21 | 0.19 | 0.33 | 0.24 |
| 101 | 7.41 | Sb 55% | 0.18 | 0.19 | 0.11 | 0.16 |
| 102 | 7.45 | Sb 53% | 0.26 | 0.18 | 0.35 | 0.26 |
| 103 | 7.57 | Sb 53% | 0.22 | 0.13 | 0.13 | 0.16 |
| 104 | 7.62 | Br 56% | −0.08 | 0.34 | 0.19 | 0.15 |
| 105 | 7.73 | Sb 50% | 0.12 | 0.20 | 0.17 | 0.16 |
| 106 | 7.87 | Br 55% | 0.13 | 0.06 | 0.26 | 0.15 |
| 107 | 9.00 | Br 99% | −0.16 | −0.10 | 0.07 | −0.06 |
| 108 | 9.09 | Br 100% | −0.02 | −0.26 | −0.37 | −0.22 |

Over the whole mesh, with the branches numbered by frequency at each wave vector:

| Branch | Range (THz) | Mean γ | Its standard deviation | Heat capacity at 300 K (k) | Mostly |
| --- | --- | --- | --- | --- | --- |
| 1 | 0.06 to 0.47 | 2.14 | 0.52 | 0.990 | Br 70% |
| 2 | 0.07 to 0.55 | 2.22 | 0.58 | 0.996 | Br 73% |
| 3 | 0.14 to 0.60 | 2.32 | 0.45 | 0.999 | Br 74% |
| 4 | 0.45 to 0.64 | 2.31 | 0.39 | 0.999 | Br 74% |
| 5 | 0.49 to 0.68 | 2.41 | 0.40 | 0.999 | Br 77% |
| 6 | 0.62 to 0.71 | 2.46 | 0.28 | 0.999 | Br 79% |
| 7 | 0.66 to 0.75 | 2.42 | 0.30 | 0.999 | Br 80% |
| 8 | 0.70 to 0.80 | 2.32 | 0.33 | 0.999 | Br 79% |
| 9 | 0.74 to 0.83 | 2.38 | 0.33 | 0.999 | Br 77% |
| 10 | 0.79 to 0.86 | 2.17 | 0.39 | 0.999 | Br 79% |
| 11 | 0.83 to 0.90 | 2.16 | 0.38 | 0.998 | Br 81% |
| 12 | 0.87 to 0.94 | 2.21 | 0.34 | 0.998 | Br 81% |
| 13 | 0.91 to 0.98 | 2.39 | 0.24 | 0.998 | Br 80% |
| 14 | 0.94 to 1.00 | 2.40 | 0.22 | 0.998 | Br 79% |
| 15 | 0.98 to 1.04 | 2.39 | 0.20 | 0.998 | Br 81% |
| 16 | 1.01 to 1.06 | 2.42 | 0.19 | 0.998 | Br 81% |
| 17 | 1.04 to 1.10 | 2.51 | 0.17 | 0.998 | Br 82% |
| 18 | 1.07 to 1.13 | 2.51 | 0.15 | 0.997 | Br 83% |
| 19 | 1.10 to 1.15 | 2.50 | 0.14 | 0.997 | Br 81% |
| 20 | 1.13 to 1.19 | 2.44 | 0.16 | 0.997 | Br 81% |
| 21 | 1.15 to 1.22 | 2.45 | 0.19 | 0.997 | Br 79% |
| 22 | 1.18 to 1.25 | 2.44 | 0.15 | 0.997 | Br 79% |
| 23 | 1.22 to 1.28 | 2.49 | 0.12 | 0.997 | Br 78% |
| 24 | 1.24 to 1.31 | 2.47 | 0.12 | 0.997 | Br 76% |
| 25 | 1.28 to 1.35 | 2.47 | 0.13 | 0.996 | Br 78% |
| 26 | 1.31 to 1.38 | 2.54 | 0.12 | 0.996 | Br 77% |
| 27 | 1.35 to 1.41 | 2.57 | 0.11 | 0.996 | Br 77% |
| 28 | 1.38 to 1.43 | 2.52 | 0.13 | 0.996 | Br 76% |
| 29 | 1.40 to 1.46 | 2.49 | 0.11 | 0.996 | Br 76% |
| 30 | 1.44 to 1.50 | 2.47 | 0.12 | 0.995 | Br 75% |
| 31 | 1.47 to 1.54 | 2.37 | 0.15 | 0.995 | Br 73% |
| 32 | 1.51 to 1.59 | 2.20 | 0.17 | 0.995 | Br 74% |
| 33 | 1.54 to 1.61 | 2.18 | 0.17 | 0.995 | Br 71% |
| 34 | 1.59 to 1.64 | 2.23 | 0.20 | 0.994 | Br 68% |
| 35 | 1.63 to 1.68 | 2.21 | 0.20 | 0.994 | Br 60% |
| 36 | 1.66 to 1.70 | 2.18 | 0.18 | 0.994 | Br 57% |
| 37 | 1.69 to 1.75 | 2.06 | 0.14 | 0.994 | Br 48% |
| 38 | 1.72 to 1.79 | 1.97 | 0.15 | 0.993 | Br 57% |
| 39 | 1.75 to 1.83 | 2.07 | 0.14 | 0.993 | Br 53% |
| 40 | 1.82 to 1.86 | 2.10 | 0.15 | 0.993 | Br 54% |
| 41 | 1.85 to 1.91 | 2.02 | 0.12 | 0.993 | Br 58% |
| 42 | 1.88 to 1.96 | 1.85 | 0.17 | 0.992 | Br 51% |
| 43 | 1.91 to 2.00 | 1.53 | 0.38 | 0.992 | Br 57% |
| 44 | 1.97 to 2.05 | 1.51 | 0.24 | 0.991 | Br 53% |
| 45 | 2.00 to 2.15 | 1.48 | 0.18 | 0.991 | Br 64% |
| 46 | 2.17 to 2.21 | 1.28 | 0.13 | 0.990 | Br 92% |
| 47 | 2.20 to 2.25 | 1.06 | 0.10 | 0.990 | Br 95% |
| 48 | 2.26 to 2.30 | 1.14 | 0.10 | 0.989 | Br 91% |
| 49 | 2.29 to 2.33 | 1.09 | 0.07 | 0.989 | Br 94% |
| 50 | 2.34 to 2.38 | 1.12 | 0.12 | 0.988 | Br 94% |
| 51 | 2.37 to 2.43 | 1.33 | 0.11 | 0.988 | Br 92% |
| 52 | 2.40 to 2.46 | 1.23 | 0.08 | 0.987 | Br 92% |
| 53 | 2.44 to 2.48 | 1.08 | 0.10 | 0.987 | Br 93% |
| 54 | 2.46 to 2.50 | 1.12 | 0.12 | 0.987 | Br 91% |
| 55 | 2.49 to 2.53 | 1.17 | 0.12 | 0.987 | Br 89% |
| 56 | 2.50 to 2.57 | 1.12 | 0.09 | 0.986 | Br 91% |
| 57 | 2.55 to 2.61 | 1.11 | 0.07 | 0.986 | Br 91% |
| 58 | 2.58 to 2.64 | 1.11 | 0.07 | 0.986 | Br 90% |
| 59 | 2.60 to 2.66 | 1.18 | 0.10 | 0.985 | Br 89% |
| 60 | 2.68 to 2.73 | 0.99 | 0.15 | 0.985 | Br 92% |
| 61 | 2.71 to 2.75 | 1.00 | 0.17 | 0.984 | Br 92% |
| 62 | 2.78 to 2.81 | 0.81 | 0.02 | 0.983 | Br 92% |
| 63 | 3.13 to 3.15 | 0.41 | 0.03 | 0.979 | Br 98% |
| 64 | 3.16 to 3.18 | 0.33 | 0.05 | 0.979 | Br 95% |
| 65 | 3.17 to 3.19 | 0.38 | 0.05 | 0.979 | Br 95% |
| 66 | 3.18 to 3.21 | 0.40 | 0.07 | 0.978 | Br 94% |
| 67 | 3.20 to 3.23 | 0.38 | 0.09 | 0.978 | Br 90% |
| 68 | 3.23 to 3.25 | 0.41 | 0.04 | 0.978 | Br 93% |
| 69 | 3.26 to 3.29 | 0.50 | 0.03 | 0.977 | Br 87% |
| 70 | 3.28 to 3.31 | 0.48 | 0.03 | 0.977 | Br 87% |
| 71 | 3.34 to 3.37 | 0.62 | 0.04 | 0.976 | Br 96% |
| 72 | 3.37 to 3.40 | 0.67 | 0.06 | 0.976 | Br 94% |
| 73 | 3.40 to 3.43 | 0.67 | 0.06 | 0.976 | Br 93% |
| 74 | 3.48 to 3.49 | 0.17 | 0.02 | 0.975 | Br 81% |
| 75 | 3.58 to 3.62 | 0.16 | 0.03 | 0.973 | Br 79% |
| 76 | 3.62 to 3.64 | 0.19 | 0.03 | 0.972 | Br 80% |
| 77 | 3.63 to 3.67 | 0.27 | 0.04 | 0.972 | Br 80% |
| 78 | 3.65 to 3.72 | 0.24 | 0.03 | 0.971 | Br 80% |
| 79 | 3.71 to 3.79 | 0.35 | 0.03 | 0.970 | Br 79% |
| 80 | 3.77 to 3.82 | 0.34 | 0.02 | 0.970 | Br 81% |
| 81 | 3.81 to 3.88 | 0.36 | 0.02 | 0.969 | Br 81% |
| 82 | 3.86 to 3.98 | 0.53 | 0.03 | 0.968 | Br 83% |
| 83 | 5.00 to 5.04 | 0.22 | 0.01 | 0.948 | Br 99% |
| 84 | 5.06 to 5.12 | 0.21 | 0.01 | 0.946 | Br 99% |
| 85 | 5.14 to 5.22 | 0.39 | 0.04 | 0.945 | Br 99% |
| 86 | 5.22 to 5.28 | 0.37 | 0.04 | 0.943 | Br 99% |
| 87 | 5.27 to 5.33 | 0.42 | 0.03 | 0.942 | Br 99% |
| 88 | 5.31 to 5.40 | 0.43 | 0.02 | 0.941 | Br 99% |
| 89 | 5.89 to 5.91 | 0.21 | 0.01 | 0.929 | Br 99% |
| 90 | 5.93 to 5.94 | 0.24 | 0.00 | 0.928 | Br 100% |
| 91 | 5.98 to 5.99 | 0.25 | 0.00 | 0.927 | Br 99% |
| 92 | 6.41 to 6.49 | −0.19 | 0.02 | 0.916 | Br 61% |
| 93 | 6.68 to 6.81 | −0.18 | 0.03 | 0.908 | Br 57% |
| 94 | 6.94 to 7.01 | −0.08 | 0.05 | 0.903 | Br 57% |
| 95 | 7.01 to 7.06 | 0.19 | 0.06 | 0.901 | Sb 52% |
| 96 | 7.04 to 7.11 | 0.19 | 0.05 | 0.900 | Sb 51% |
| 97 | 7.11 to 7.20 | 0.12 | 0.03 | 0.898 | Br 51% |
| 98 | 7.19 to 7.27 | 0.15 | 0.03 | 0.896 | Sb 51% |
| 99 | 7.26 to 7.35 | 0.24 | 0.04 | 0.894 | Sb 53% |
| 100 | 7.30 to 7.43 | 0.18 | 0.06 | 0.892 | Sb 53% |
| 101 | 7.39 to 7.49 | 0.20 | 0.03 | 0.890 | Sb 53% |
| 102 | 7.45 to 7.57 | 0.19 | 0.04 | 0.888 | Sb 52% |
| 103 | 7.56 to 7.65 | 0.19 | 0.03 | 0.885 | Sb 51% |
| 104 | 7.61 to 7.79 | 0.17 | 0.02 | 0.883 | Br 51% |
| 105 | 7.68 to 7.87 | 0.20 | 0.02 | 0.881 | Sb 53% |
| 106 | 7.84 to 7.94 | 0.13 | 0.01 | 0.878 | Br 57% |
| 107 | 9.00 to 9.01 | −0.07 | 0.00 | 0.844 | Br 99% |
| 108 | 9.09 to 9.10 | −0.21 | 0.00 | 0.841 | Br 100% |

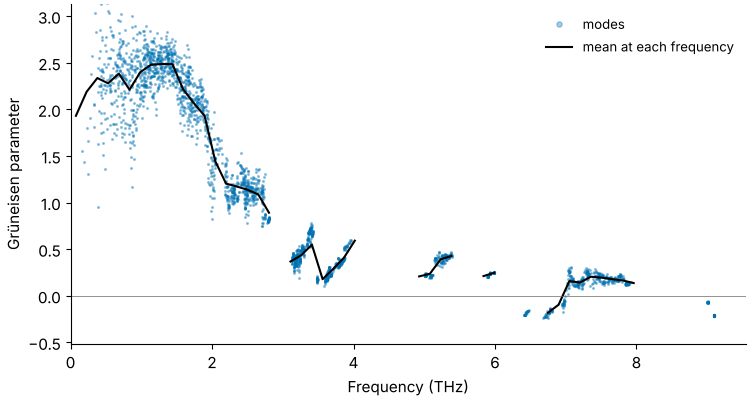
The volume Grüneisen parameters of 2,500 modes of S4 picked at random from the mesh, of which 6 lie outside the plot. A positive one softens as the crystal swells. Modes with a negative one hold 4.2% of the heat capacity at 300 K.

#### Expansion to first order

Warming at a fixed cell builds up a thermal pressure, positive in compression, whose slope with temperature is Σ c·γᵢ/V over the modes, where c is a mode's heat capacity. Letting the cell yield turns that into α = S·Σ c·γ/V. At 300 K, Cv = 2.9065 k per atom and V = 34.199 Å³ per atom, so Cv/V = 1.1734 MPa/K.

| Direction | γ, weighted by heat capacity | Thermal pressure's slope (MPa/K) | α (10⁻⁶/K) |
| --- | --- | --- | --- |
| xx | 1.599 | 1.876 | 63.15 |
| yy | 1.050 | 1.232 | 34.82 |
| zz | 1.129 | 1.325 | 34.02 |
| yz | −0.134 | −0.157 | −39.58 |
| xz | −0.005 | −0.005 | 3.62 |
| xy | 0.044 | 0.052 | 19.37 |

The first three add up to a volume coefficient of 132.0×10⁻⁶/K, and the shears are engineering strains. The tensor's principal values are 13.3, 51.8, 66.9×10⁻⁶/K. Zero-point motion alone swells the static cell by 0.54% in volume. The heat capacity at constant pressure adds T·V·α·C·α, which is 0.1588 k per atom at 300 K.

| T (K) | γ = αBV/Cv | α along a (10⁻⁶/K) | along b | along c | α volume | Volume over the static one (%) | Cp (J/(K mol of atoms)) |
| --- | --- | --- | --- | --- | --- | --- | --- |
| 30 | 1.916 | 41.65 | 26.95 | 16.60 | 80.94 | 0.649 | 9.319 |
| 40 | 1.767 | 48.17 | 32.16 | 20.65 | 96.50 | 0.738 | 12.076 |
| 50 | 1.654 | 52.23 | 35.41 | 23.22 | 106.24 | 0.840 | 14.234 |
| 75 | 1.471 | 57.49 | 39.50 | 26.59 | 118.76 | 1.123 | 17.979 |
| 100 | 1.369 | 59.84 | 41.25 | 28.15 | 124.30 | 1.428 | 20.315 |
| 125 | 1.309 | 61.08 | 42.13 | 28.99 | 127.20 | 1.743 | 21.838 |
| 150 | 1.271 | 61.81 | 42.64 | 29.49 | 128.89 | 2.063 | 22.873 |
| 200 | 1.230 | 62.57 | 43.16 | 30.02 | 130.66 | 2.712 | 24.163 |
| 250 | 1.210 | 62.95 | 43.41 | 30.29 | 131.52 | 3.368 | 24.942 |
| 300 | 1.198 | 63.15 | 43.55 | 30.43 | 131.99 | 4.027 | 25.486 |
| 350 | 1.191 | 63.28 | 43.63 | 30.52 | 132.29 | 4.688 | 25.911 |
| 400 | 1.186 | 63.36 | 43.68 | 30.58 | 132.48 | 5.350 | 26.268 |

Under 30 K the mesh is too coarse for the few modes that count. By 450 K the strain from warming has passed 1.7% in the mean or 3% in one direction, and a theory of first order gives no value.

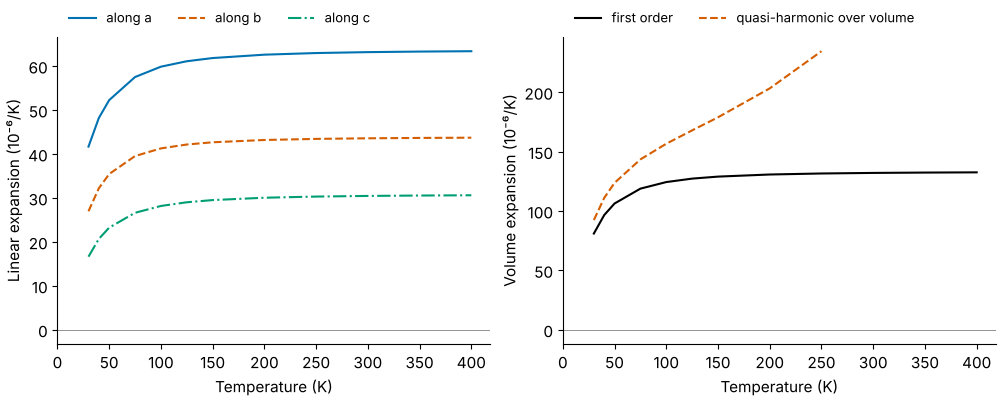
The coefficients of thermal expansion of S4, along the conventional cell's axes to first order (left) and of its volume (right). The first-order curves end before the strain from warming passes 1.7% in the mean or 3% in one direction. The quasi-harmonic curve ends where its least free energy leaves the volumes in the fit, or at 1,000 K.

#### The quasi-harmonic approximation over volume

At each of these volumes the cell's shape and the atoms were relaxed in the static potential, and the phonons were calculated again. Energies are in meV per atom, the static one being measured from the static minimum.

| Change (%) | Volume (Å³/atom) | Static energy | Static pressure (GPa) | Lowest mode (THz) | Mean (THz) | Phonons' free energy at 0 K | 300 K | 600 K | 900 K | In the fit |
| --- | --- | --- | --- | --- | --- | --- | --- | --- | --- | --- |
| −3.5 | 33.002 | 1.54 | 0.433 | 0.07 | 3.261 | 20.23 | −68.76 | −246.95 | −465.30 | yes |
| −2.0 | 33.515 | 0.48 | 0.232 | 0.06 | 3.227 | 20.02 | −70.13 | −249.67 | −469.37 | yes |
| −1.0 | 33.857 | 0.12 | 0.111 | 0.06 | 3.205 | 19.88 | −71.10 | −251.61 | −472.27 | yes |
| 0.0 | 34.199 | 0.00 | 0.000 | 0.05 | 3.185 | 19.76 | −72.05 | −253.48 | −475.07 | yes |
| 1.0 | 34.541 | 0.11 | −0.102 | 0.05 | 3.165 | 19.63 | −72.97 | −255.30 | −477.81 | yes |
| 2.0 | 34.883 | 0.43 | −0.195 | 0.05 | 3.144 | 19.51 | −73.99 | −257.34 | −480.85 | yes |
| 3.5 | 35.396 | 1.25 | −0.318 | 0.05 | 3.116 | 19.33 | −75.48 | −260.31 | −485.30 | yes |
| 5.0 | 35.909 | 2.44 | −0.423 | 0.03 | 3.088 | 19.16 | −76.99 | −263.30 | −489.79 | yes |
| 7.0 | 36.593 | 4.50 | −0.536 | 0.01 | 3.056 | 18.96 | −78.90 | −267.11 | −495.49 | no |
| 9.5 | 37.448 | 7.65 | −0.635 | 0.04i | 3.021 | 18.74 | −81.14 | −271.56 | −502.13 | no |

Modes that are imaginary or under 0.1 THz are left out of the sums, and take their entropy with them. So the fit uses the longest run of volumes round the static one in which a real lowest mode keeps a third of its frequency, the share that is left out changes by under 0.05%, the cell relaxed, and the results lie on smooth curves.

The static energy is fitted by a third-order Birch–Murnaghan curve, which gives the calculated pressures within 0.01 GPa, and the phonons' free energy by a parabola, which misses it at 300 K by at most 0.035 meV per atom. Their sum F is least at the equilibrium volume. There B = V·∂²F/∂V², α = (∂s/∂V)/B with s the entropy, and Cp = Cv + T·V·B·α².

| T (K) | Volume (Å³/atom) | B (GPa) | α volume (10⁻⁶/K) | The same to first order | Cp (J/(K mol of atoms)) |
| --- | --- | --- | --- | --- | --- |
| 0 | 34.3949 | 10.3 | 0.0 | 0.0 | 0.000 |
| 50 | 34.5148 | 9.9 | 123.6 | 106.2 | 14.328 |
| 75 | 34.6311 | 9.5 | 143.4 | 118.8 | 18.082 |
| 100 | 34.7619 | 9.1 | 156.6 | 124.3 | 20.448 |
| 125 | 34.9029 | 8.8 | 167.8 | 127.2 | 22.022 |
| 150 | 35.0541 | 8.4 | 178.8 | 128.9 | 23.132 |
| 200 | 35.3898 | 7.6 | 203.2 | 130.7 | 24.663 |
| 250 | 35.7779 | 6.7 | 234.5 | 131.5 | 25.856 |

By 300 K the least free energy has left the volumes in the fit, and no value is given.

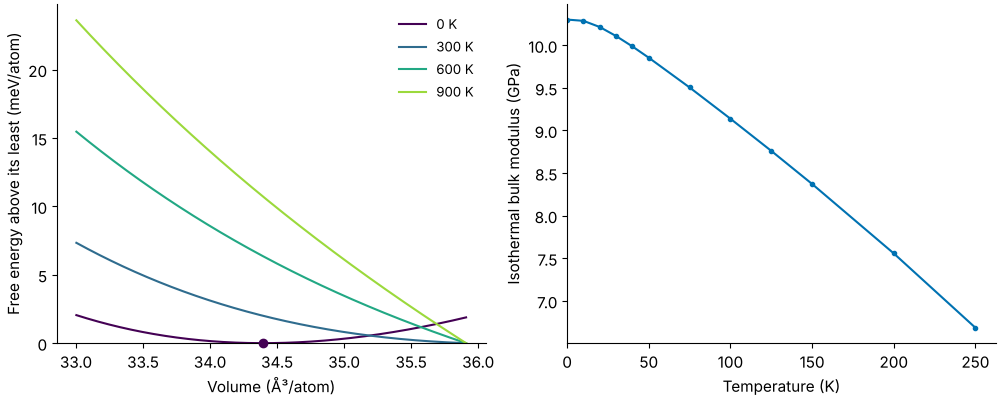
The fitted quasi-harmonic free energy of S4 against volume, each curve measured from its own lowest value, with a dot on each minimum that lies inside the range (left). The bulk modulus is the curvature at the minimum (right).

#### Error bars

The first-order calculation was repeated with a supercell of 576 atoms, a mesh of 6×6×6 and strains of ±1.0%. Its lowest mode is 0.04i THz. At 300 K the two runs give the following.

| Run | α along a (10⁻⁶/K) | along b | along c | α volume | γ = αBV/Cv | Static B (GPa) | Cp (J/(K mol of atoms)) | Entropy (J/(K mol of atoms)) |
| --- | --- | --- | --- | --- | --- | --- | --- | --- |
| Main | 63.15 | 43.55 | 30.43 | 131.99 | 1.20 | 10.65 | 25.49 | 48.90 |
| Repeated | 53.31 | 57.44 | 32.22 | 141.42 | 1.28 | 10.65 | 25.59 | 48.92 |

The route over volume ends at 250 K, so the two theories' difference there is carried to 300 K in proportion to the temperature.

| Value | Source | Arithmetic | Change |
| --- | --- | --- | --- |
| Volume expansion, first order (10⁻⁶/K) | supercell, mesh and strain | 141.42 − 131.99 | 9.43 |
| Volume expansion, first order (10⁻⁶/K) | the two theories | (234.49 − 131.52) × 300/250 | 123.56 |
| Grüneisen parameter, αBV/Cv | supercell, mesh and strain | 1.28 − 1.20 | 0.08 |
| Grüneisen parameter, αBV/Cv | the two theories | 123.56 × 0.0091, which is BV/Cv in 10⁶ K | 1.12 |
| Cp (J/(K mol of atoms)) | supercell, mesh and strain | 25.59 − 25.49 | 0.10 |
| Cp (J/(K mol of atoms)) | the expansion's bar | 2 × 123.92/131.99 × 1.32, which is Cp − Cv | 2.48 |
| Vibrational entropy (J/(K mol of atoms)) | supercell, mesh and strain | 48.92 − 48.90 | 0.02 |
| Static bulk modulus (GPa) | supercell, mesh and strain | 10.65 − 10.65 | 0.00 |

A value's bar is the root of the sum of the squares of its changes, and at least one in the last place that is printed.

### The polymorph's values

| At 300 K | Value | Error bar | The bar covers |
| --- | --- | --- | --- |
| Volume expansion, first order (10⁻⁶/K) | 132.0 | ±123.9 | supercell, mesh and strain; the two theories |
| Grüneisen parameter, αBV/Cv | 1.20 | ±1.12 | supercell, mesh and strain; the two theories |
| Cp (J/(K mol of atoms)) | 25.49 | ±2.48 | supercell, mesh and strain; the expansion's bar |
| Vibrational entropy (J/(K mol of atoms)) | 48.90 | ±0.02 | supercell, mesh and strain |
| Static bulk modulus (GPa) | 10.7 | ±0.1 | supercell, mesh and strain |
| Cp (J/(g K)) | 0.296 | ±0.029 | supercell, mesh and strain; the expansion's bar |
| Debye temperature of the hot limit, from the mean square frequency (K) | 243 | not calculated | nothing |

The linear expansion of S4 at 300 K, to first order and in 10⁻⁶/K, is:

| Run | Along a | Along b | Along c | Least principal value | Middle | Greatest |
| --- | --- | --- | --- | --- | --- | --- |
| Main | 63.2 | 43.5 | 30.4 | 13.3 | 51.8 | 66.9 |
| Repeated with other settings | 53.3 | 57.4 | 32.2 | 18.2 | 51.2 | 72.0 |

As a test, six supercells were drawn from the harmonic phonons' own distribution of displacements, with zero-point motion. This is the rms force that the harmonic constants miss in them, as a share of the whole, at the first of 100, 300 and 600 K where it passes 40%. The test's supercell is smaller than the phonons', and has harmonic constants of its own. A large share need not shift an element's mean frequency much.

| T (K) | All atoms of S4 | Br | Rb | Sb |
| --- | --- | --- | --- | --- |
| 300 | 42% | 45% | 50% | 35% |

No bar covers anharmonicity beyond the quasi-harmonic level or the functional's error. In S4 42% of the rms force at 300 K isn't harmonic, so its values at that temperature and above are rough. No separate long-range electric term is added to the phonons, so the splitting of longitudinal from transverse optical modes is missing at Γ and rough near it. Values above room temperature assume that the phase survives.

## Inelastic neutron scattering of polymorph S4

The phonons here are calculated in the learned interatomic potential that was used for the structure search.

A neutron that creates a phonon loses that phonon's energy, so the scattering at each momentum transfer Q maps the spectrum. For one mode of angular frequency ω and eigenvector e, the strength is |Σ b·exp(−Q·U·Q/2)·(Q·e)/√m|²·(n + 1)·ħ/(2ω). Σ runs over the primitive cell's N atoms, b is the natural element's coherent scattering length in pymatgen's table, U the atom's mean square displacement, m its mass and n the mode's occupation. The dynamical matrix is taken at Q with the atoms' positions in its phases, so e already holds the phase factor through which the atoms interfere. S(Q, E) is the sum of the strengths in an energy bin, averaged over the directions of Q, and divided by N and by the bin's width. Modes under 0.1 THz are left out.

### Polymorph S4

The phonons are the learned potential's, from a supercell of 1224 atoms. In each of 40 shells of Q, 0.25 1/Å thick, 100 vectors were drawn at random. The table gives S(Q, E) in thousandths of fm² per meV and atom, averaged over ranges of Q in 1/Å. Empty rows are skipped. Below the optical modes the scattering comes from few of the vectors, and is the least sure. Warming fills the low modes, but its thermal factor also weakens every one-phonon line, so the warm spectrum can lie under the cold one at high energies.

| Energy (meV) | 20 K, Q 0 to 2 | 20 K, Q 2 to 4 | 20 K, Q 4 to 6 | 20 K, Q 6 to 8 | 20 K, Q 8 to 10 | 300 K, Q 2 to 10 |
| --- | --- | --- | --- | --- | --- | --- |
| 0.0 to 1.0 | 2.3 | 43.9 | 130.7 | 114.8 | 449.2 | 394.1 |
| 1.0 to 2.0 | 14.8 | 204.9 | 432.2 | 707.8 | 1115.4 | 1131.1 |
| 2.0 to 2.9 | 23.9 | 250.1 | 562.2 | 968.4 | 1308.3 | 1117.5 |
| 2.9 to 3.9 | 23.3 | 223.6 | 521.9 | 873.1 | 1208.1 | 864.9 |
| 3.9 to 4.9 | 23.1 | 192.8 | 449.6 | 771.9 | 1073.7 | 672.5 |
| 4.9 to 5.9 | 19.9 | 153.6 | 360.9 | 609.2 | 858.0 | 475.0 |
| 5.9 to 6.8 | 14.6 | 104.8 | 252.6 | 441.6 | 616.2 | 287.1 |
| 6.8 to 7.8 | 12.8 | 92.0 | 224.2 | 377.3 | 551.3 | 220.3 |
| 7.8 to 8.8 | 7.0 | 46.1 | 120.6 | 206.4 | 296.1 | 108.9 |
| 8.8 to 9.8 | 7.3 | 53.9 | 145.7 | 242.5 | 335.8 | 119.2 |
| 9.8 to 10.8 | 9.5 | 67.0 | 183.5 | 314.2 | 445.6 | 141.9 |
| 10.8 to 11.7 | 5.7 | 40.8 | 104.1 | 182.8 | 251.7 | 70.3 |
| 12.7 to 13.7 | 9.2 | 56.8 | 148.2 | 261.9 | 373.1 | 105.5 |
| 13.7 to 14.7 | 4.3 | 27.2 | 68.6 | 125.2 | 182.1 | 51.8 |
| 14.7 to 15.7 | 3.5 | 29.5 | 75.2 | 135.7 | 198.6 | 61.9 |
| 15.7 to 16.6 | 2.1 | 17.5 | 43.5 | 79.2 | 110.9 | 35.4 |
| 20.5 to 21.5 | 1.8 | 15.3 | 37.3 | 62.8 | 94.8 | 26.1 |
| 21.5 to 22.5 | 1.9 | 14.1 | 39.6 | 68.1 | 100.7 | 26.6 |
| 23.5 to 24.5 | 0.8 | 4.0 | 10.6 | 19.3 | 28.8 | 7.2 |
| 24.5 to 25.4 | 1.6 | 7.8 | 21.1 | 37.1 | 59.4 | 13.8 |
| 26.4 to 27.4 | 0.6 | 2.7 | 7.4 | 13.0 | 18.4 | 2.5 |
| 27.4 to 28.4 | 0.6 | 2.7 | 6.8 | 12.0 | 17.2 | 2.0 |
| 28.4 to 29.3 | 1.7 | 6.4 | 17.2 | 33.6 | 51.1 | 9.3 |
| 29.3 to 30.3 | 1.8 | 7.3 | 19.1 | 37.4 | 57.8 | 11.2 |
| 30.3 to 31.3 | 1.7 | 5.8 | 16.4 | 34.4 | 50.2 | 10.0 |
| 31.3 to 32.3 | 1.6 | 5.6 | 15.7 | 31.7 | 46.2 | 8.7 |
| 32.3 to 33.3 | 0.6 | 2.5 | 7.1 | 13.0 | 18.4 | 2.9 |
| 37.2 to 38.2 | 1.2 | 4.6 | 14.1 | 24.4 | 30.4 | 3.5 |

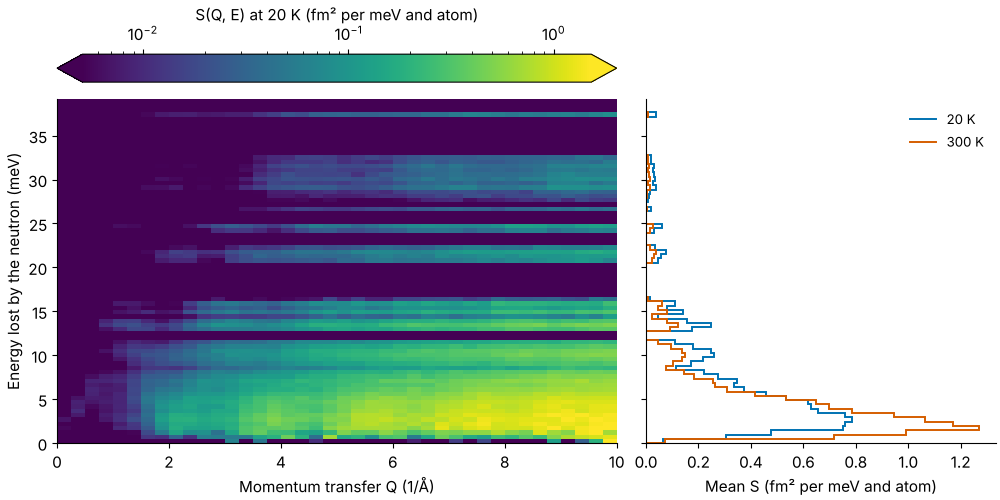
The coherent one-phonon scattering by a powder of S4 at 20 K (left, on a logarithmic scale), and its mean over Q from 2 to 10 1/Å at two temperatures (right). The speckle comes from sampling 100 vectors in each shell of Q.

These are the peaks of the mean spectrum at 20 K. A peak is a bin, 0.49 meV wide, that stands over three combined standard errors above the dip between it and any higher one. The search starts after the first bin that lies wholly above 0.1 THz, and at most the ten highest are listed.

| Energy (meV) | THz | S (fm² per meV and atom) | Standard error of S over ten batches of directions |
| --- | --- | --- | --- |
| 2.7 | 0.65 | 0.7857 | ±0.0117 |
| 10.0 | 2.42 | 0.2581 | ±0.0046 |
| 13.5 | 3.25 | 0.2459 | ±0.0021 |
| 14.9 | 3.61 | 0.1405 | ±0.0031 |
| 15.9 | 3.84 | 0.1093 | ±0.0025 |
| 21.8 | 5.26 | 0.0768 | ±0.0015 |
| 24.7 | 5.97 | 0.0627 | ±0.0010 |
| 29.1 | 7.04 | 0.0389 | ±0.0009 |
| 30.1 | 7.27 | 0.0357 | ±0.0005 |
| 37.4 | 9.05 | 0.0367 | ±0.0008 |

### Limits

As a test, six supercells were drawn from the harmonic phonons' own distribution of displacements, with zero-point motion. This is the rms force that the harmonic constants miss in them, as a share of the whole, at the first of 100, 300 and 600 K where it passes 40%. The test's supercell is smaller than the phonons', and has harmonic constants of its own. A large share need not shift an element's mean frequency much.

| T (K) | All atoms of S4 | Br | Rb | Sb |
| --- | --- | --- | --- | --- |
| 300 | 42% | 45% | 50% | 35% |

The bars cover the sampling alone. Incoherent scattering, absorption, scattering by several phonons and the modes' widths are left out, as is which Q and E an instrument can reach. In S4 42% of the rms force at 300 K isn't harmonic, so its values at that temperature and above are rough. No separate long-range electric term is added to the phonons, so the splitting of longitudinal from transverse optical modes is missing at Γ and rough near it.

## Powder patterns and thermal motion of polymorph S4

DFT here is VASP in r²SCAN+rVV10.

The phonons here are calculated in the learned interatomic potential that was used for the structure search.

A powder pattern is how a laboratory would recognise the phase. The lines' places follow from the cell by Bragg's law, λ = 2d sin θ, and their strengths from the structure factor F = Σ f·exp(−2π² g·U·g)·exp(2πi g·r), summed over the atoms. Here g is the reciprocal vector of length 1/d, r an atom's place, U its tensor of mean square displacements, and f its scattering strength. For X-rays f starts at the atomic number and falls with sin θ/λ, and for neutrons it's a fixed length, which doesn't grow with the atomic number. Both come from standard tables for neutral, natural atoms. The wavelength is set to λ = 1.5406 Å (copper Kα₁) throughout.

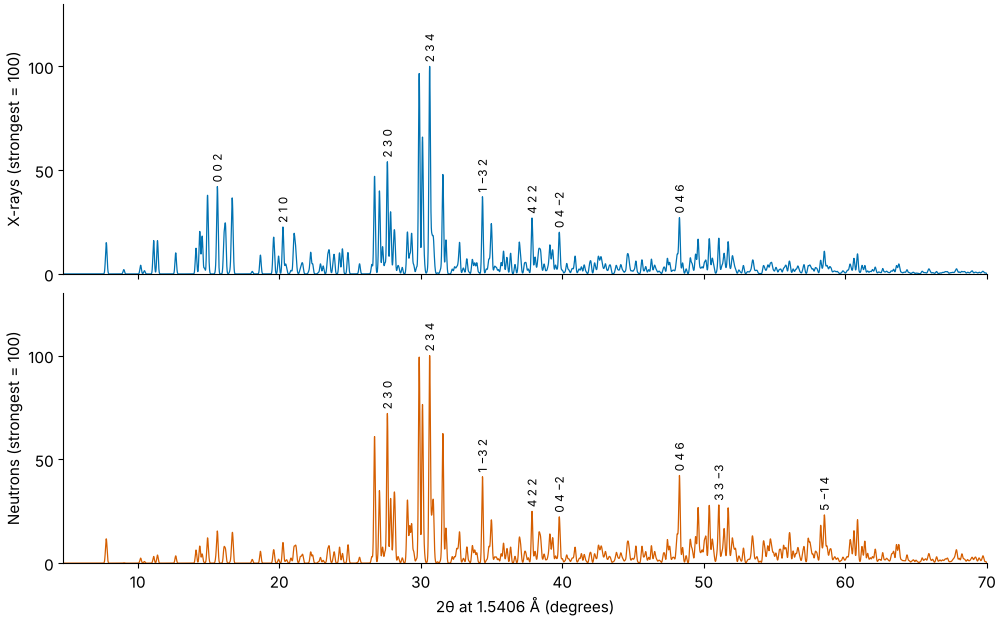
The calculated powder pattern of S4, for X-rays (top) and neutrons (bottom). Lines are given a full width of 0.12°, and some strong peaks are labelled, in the conventional cell of S4, by the reflection that adds the most at their top.

### Polymorph S4

DFT's static cell, in P1, has a = 9.324, b = 12.616 and c = 12.728 Å, with α = 65.6°, β = 69.3° and γ = 71.0°. The thermal strain comes from the learned potential's phonons in twelve strained cells. To first order it is the elastic compliance times Σ E·γ/V, where E is a mode's energy with its zero-point part, γ its Grüneisen tensor and V the volume. At 300 K that gives 1.92%, 1.33% and 0.93% along a, b and c. The cell then has a = 9.504, b = 12.784 and c = 12.846 Å, with α = 65.9°, β = 69.0° and γ = 70.6°, which is 4.1% larger in volume. The fractional coordinates are left as DFT's.

#### Thermal motion

An atom of mass m has U = Σ E·e·e*/(m·ω²), averaged over the mesh's wave vectors and summed over the branches, where E is a mode's energy with its zero-point part and e the atom's part of its eigenvector. These come from the learned potential's harmonic phonons, on a mesh of 10×8×8. A finite mesh misses a little of the longest waves' motion. At 300 K the distinct sites have the following, in Å², with B = 8π²U for the mean.

| Element and Wyckoff letter | x | y | z | Least U | Middle | Greatest | Mean U | B |
| --- | --- | --- | --- | --- | --- | --- | --- | --- |
| Br a | 0.2713 | 0.3275 | 0.8327 | 0.0247 | 0.0401 | 0.0454 | 0.0367 | 2.90 |
| Br a | 0.2238 | 0.3018 | 0.3580 | 0.0361 | 0.0535 | 0.0689 | 0.0528 | 4.17 |
| Br a | 0.9987 | 0.8899 | 0.8038 | 0.0233 | 0.0305 | 0.0352 | 0.0296 | 2.34 |
| Br a | 0.3855 | 0.9626 | 0.5852 | 0.0220 | 0.0365 | 0.0603 | 0.0396 | 3.13 |
| Br a | 0.6767 | 0.6863 | 0.6135 | 0.0268 | 0.0315 | 0.0360 | 0.0315 | 2.48 |
| Br a | 0.3074 | 0.6335 | 0.8154 | 0.0220 | 0.0353 | 0.0439 | 0.0338 | 2.67 |
| Br a | 0.9229 | 0.1810 | 0.6259 | 0.0278 | 0.0590 | 0.1235 | 0.0701 | 5.53 |
| Br a | 0.4143 | 0.1740 | 0.1100 | 0.0230 | 0.0382 | 0.0418 | 0.0343 | 2.71 |
| Br a | 0.3419 | 0.8974 | 0.1307 | 0.0237 | 0.0328 | 0.0341 | 0.0302 | 2.38 |
| Br a | 0.3553 | 0.5951 | 0.5269 | 0.0375 | 0.0462 | 0.0957 | 0.0598 | 4.72 |
| Br a | 0.0543 | 0.4571 | 0.0892 | 0.0229 | 0.0398 | 0.0750 | 0.0459 | 3.63 |
| Br a | 0.5589 | 0.8519 | 0.3324 | 0.0222 | 0.0396 | 0.0507 | 0.0375 | 2.96 |
| Br a | 0.6592 | 0.1146 | 0.3124 | 0.0274 | 0.0361 | 0.0474 | 0.0370 | 2.92 |
| Br a | 0.1186 | 0.7315 | 0.0784 | 0.0199 | 0.0326 | 0.0541 | 0.0355 | 2.80 |
| Br a | 0.5472 | 0.2831 | 0.5199 | 0.0404 | 0.0646 | 0.0763 | 0.0604 | 4.77 |
| Br a | 0.5919 | 0.0624 | 0.8567 | 0.0210 | 0.0440 | 0.0538 | 0.0396 | 3.13 |
| Br a | 0.4064 | 0.5701 | 0.2811 | 0.0469 | 0.0522 | 0.0566 | 0.0519 | 4.10 |
| Br a | 0.0199 | 0.4609 | 0.5886 | 0.0354 | 0.0514 | 0.0901 | 0.0590 | 4.66 |
| Br a | 0.7879 | 0.5137 | 0.3692 | 0.0372 | 0.0531 | 0.0862 | 0.0588 | 4.65 |
| Br a | 0.4841 | 0.5102 | 0.1148 | 0.0425 | 0.0504 | 0.0631 | 0.0520 | 4.11 |
| Br a | 0.7774 | 0.9493 | 0.5934 | 0.0213 | 0.0453 | 0.0555 | 0.0407 | 3.21 |
| Br a | 0.9207 | 0.6219 | 0.8144 | 0.0203 | 0.0439 | 0.0527 | 0.0390 | 3.08 |
| Br a | 0.9540 | 0.8343 | 0.3452 | 0.0224 | 0.0489 | 0.0522 | 0.0411 | 3.25 |
| Br a | 0.7382 | 0.7285 | 0.0685 | 0.0221 | 0.0360 | 0.0429 | 0.0337 | 2.66 |
| Br a | 0.0301 | 0.1571 | 0.1171 | 0.0208 | 0.0335 | 0.0414 | 0.0319 | 2.52 |
| Br a | 0.5919 | 0.4380 | 0.8862 | 0.0321 | 0.0474 | 0.0817 | 0.0537 | 4.24 |
| Br a | 0.1965 | 0.0467 | 0.8684 | 0.0221 | 0.0383 | 0.0436 | 0.0347 | 2.74 |
| Br a | 0.8074 | 0.3091 | 0.9616 | 0.0363 | 0.0432 | 0.1021 | 0.0605 | 4.78 |
| Rb a | 0.5139 | 0.7851 | 0.8722 | 0.0365 | 0.0445 | 0.0500 | 0.0437 | 3.45 |
| Rb a | 0.1498 | 0.0169 | 0.3934 | 0.0424 | 0.0584 | 0.0895 | 0.0634 | 5.01 |
| Rb a | 0.8179 | 0.9913 | 0.0638 | 0.0333 | 0.0421 | 0.0459 | 0.0405 | 3.19 |
| Sb a | 0.3129 | 0.1170 | 0.9812 | 0.0209 | 0.0227 | 0.0252 | 0.0229 | 1.81 |
| Sb a | 0.1719 | 0.2592 | 0.5793 | 0.0305 | 0.0373 | 0.0474 | 0.0384 | 3.03 |
| Sb a | 0.0213 | 0.6696 | 0.9496 | 0.0196 | 0.0205 | 0.0248 | 0.0216 | 1.71 |
| Sb a | 0.6716 | 0.9003 | 0.4609 | 0.0194 | 0.0251 | 0.0273 | 0.0239 | 1.89 |
| Sb a | 0.6057 | 0.4402 | 0.5676 | 0.0234 | 0.0457 | 0.0812 | 0.0501 | 3.96 |

| T (K) | Mean U of Br | Mean U of Rb | Mean U of Sb |
| --- | --- | --- | --- |
| 0 | 0.0035 | 0.0042 | 0.0020 |
| 100 | 0.0151 | 0.0168 | 0.0107 |
| 200 | 0.0295 | 0.0329 | 0.0210 |
| 300 | 0.0440 | 0.0492 | 0.0314 |
| 400 | 0.0585 | 0.0655 | 0.0418 |
| 600 | 0.0877 | 0.0981 | 0.0626 |
| 900 | 0.1315 | 0.1472 | 0.0939 |

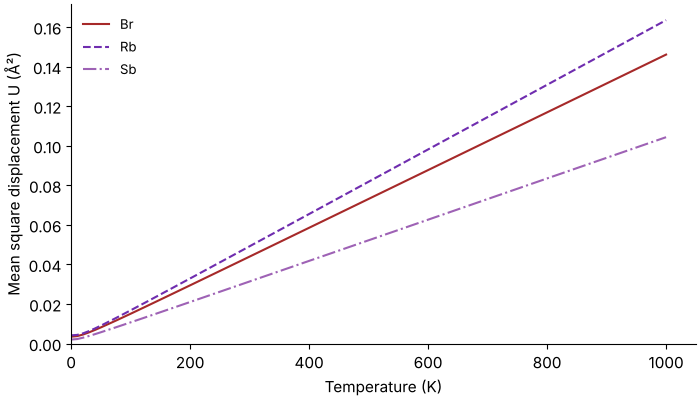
The harmonic mean square displacement along one direction in S4, averaged over directions and over each element's atoms. What remains at 0 K is zero-point motion.

#### The strongest X-ray line, worked through

For 2 3 4, d = 2.9164 Å, so 2θ = 30.63° and sin θ/λ = 0.1714 per Å. Each element's sum is over its atoms in the calculated cell of 36, and holds their phases and thermal factors.

| Element | f (electrons) | Sum, real part | Imaginary part |
| --- | --- | --- | --- |
| Br | 29.06 | 11.299 | −13.066 |
| Rb | 30.69 | 2.025 | −1.752 |
| Sb | 42.70 | 1.520 | −2.487 |

Adding f times each sum gives |F| = 706.2 electrons. The line's strength is |F|² times the number of equivalent reflections, 2, times the Lorentz and polarisation factor (1 + cos²2θ)/(sin²θ·cos θ) = 25.9. Neutrons have the same form without the factor 1 + cos²2θ.

#### Lines

From 2θ = 3.1° to 70°, 453 distinct reflections reach 1% of the strongest for X-rays or for neutrons. These are the 150 strongest. Reflections that overlap are listed apart.

| h k l | d (Å) | 2θ (°) | Equivalents | X-ray F (electrons) | X-ray strength (strongest = 100) | Neutron F (fm) | Neutron strength (strongest = 100) |
| --- | --- | --- | --- | --- | --- | --- | --- |
| 0 1 0 | 11.3907 | 7.76 | 2 | 42.5 | 6.1 | 9.2 | 5.4 |
| 0 0 1 | 11.3275 | 7.80 | 2 | 57.1 | 10.8 | 11.1 | 7.8 |
| 1 0 1 | 7.9442 | 11.13 | 2 | 101.2 | 16.6 | 10.4 | 3.3 |
| 1 1 0 | 7.7554 | 11.40 | 2 | 103.5 | 16.6 | 11.7 | 4.0 |
| 0 1 −1 | 6.9703 | 12.69 | 2 | 91.8 | 10.5 | 12.3 | 3.6 |
| 1 −1 0 | 6.2653 | 14.12 | 2 | 113.0 | 12.8 | 18.4 | 6.5 |
| 1 0 −1 | 6.1512 | 14.39 | 2 | 147.9 | 21.1 | 21.3 | 8.5 |
| 1 1 2 | 6.0798 | 14.56 | 2 | 141.1 | 18.8 | 15.8 | 4.5 |
| 0 2 1 | 5.9277 | 14.93 | 2 | 203.1 | 36.9 | 25.7 | 11.5 |
| 0 1 2 | 5.9009 | 15.00 | 2 | 77.1 | 5.3 | 11.9 | 2.4 |
| 0 0 2 | 5.6637 | 15.63 | 2 | 229.5 | 43.0 | 31.1 | 15.3 |
| 1 −1 1 | 5.4999 | 16.10 | 2 | 149.3 | 17.1 | 21.9 | 7.2 |
| −1 1 1 | 5.4653 | 16.21 | 2 | 172.5 | 22.5 | 20.5 | 6.2 |
| 1 2 0 | 5.3207 | 16.65 | 2 | 178.8 | 22.9 | 20.5 | 5.9 |
| 1 2 2 | 5.3009 | 16.71 | 2 | 179.0 | 22.8 | 29.4 | 12.0 |
| 2 1 1 | 4.7479 | 18.67 | 2 | 128.7 | 9.4 | 23.0 | 5.9 |
| 0 2 −1 | 4.5275 | 19.59 | 2 | 156.4 | 12.5 | 20.9 | 4.4 |
| 0 1 −2 | 4.5155 | 19.64 | 2 | 127.0 | 8.2 | 17.7 | 3.2 |
| 2 0 1 | 4.4462 | 19.95 | 2 | 134.2 | 8.9 | 14.1 | 2.0 |
| 2 1 2 | 4.3821 | 20.25 | 2 | 155.5 | 11.6 | 22.6 | 4.9 |
| 2 1 0 | 4.3755 | 20.28 | 2 | 164.1 | 12.9 | 24.8 | 5.8 |
| 2 2 2 | 4.2188 | 21.04 | 2 | 151.5 | 10.2 | 20.9 | 3.9 |
| 1 −1 2 | 4.2172 | 21.05 | 2 | 119.6 | 6.3 | 17.9 | 2.8 |
| 1 3 1 | 4.1999 | 21.14 | 2 | 158.9 | 11.1 | 24.9 | 5.5 |
| −1 1 2 | 4.1860 | 21.21 | 2 | 101.5 | 4.5 | 25.2 | 5.5 |
| 0 1 3 | 3.9967 | 22.22 | 2 | 164.1 | 10.6 | 26.3 | 5.5 |
| 2 0 2 | 3.9721 | 22.36 | 2 | 110.9 | 4.8 | 22.4 | 3.9 |
| 2 2 0 | 3.8777 | 22.92 | 2 | 116.3 | 5.0 | 19.4 | 2.8 |
| 1 3 0 | 3.7950 | 23.42 | 2 | 139.9 | 6.9 | 26.4 | 5.0 |
| 2 0 −1 | 3.7332 | 23.82 | 2 | 118.4 | 4.8 | 15.6 | 1.7 |
| 2 −1 1 | 3.7210 | 23.89 | 2 | 152.9 | 7.9 | 27.0 | 5.1 |
| 2 2 3 | 3.6660 | 24.26 | 2 | 133.4 | 5.9 | 21.7 | 3.2 |
| −1 2 2 | 3.6649 | 24.27 | 2 | 119.0 | 4.7 | 26.7 | 4.8 |
| 2 1 −1 | 3.6348 | 24.47 | 2 | 179.9 | 10.5 | 26.4 | 4.6 |
| 1 3 3 | 3.5813 | 24.84 | 2 | 138.9 | 6.0 | 19.2 | 2.4 |
| 2 3 1 | 3.5770 | 24.87 | 2 | 128.3 | 5.1 | 33.2 | 7.1 |
| −2 1 1 | 3.4663 | 25.68 | 2 | 131.6 | 5.1 | 22.0 | 2.9 |
| 2 3 3 | 3.3549 | 26.55 | 2 | 131.4 | 4.7 | 23.8 | 3.2 |
| 2 −1 2 | 3.3315 | 26.74 | 2 | 426.2 | 48.7 | 106.2 | 63.0 |
| 0 3 −1 | 3.2897 | 27.08 | 2 | 396.1 | 40.9 | 81.0 | 35.8 |
| −1 3 1 | 3.2647 | 27.29 | 2 | 136.8 | 4.8 | 23.4 | 2.9 |
| 1 −2 2 | 3.2627 | 27.31 | 2 | 184.6 | 8.7 | 29.1 | 4.5 |
| 2 3 0 | 3.2243 | 27.64 | 2 | 469.9 | 55.1 | 117.4 | 72.3 |
| 1 2 −2 | 3.2041 | 27.82 | 2 | 142.8 | 5.0 | 16.8 | 1.5 |
| 1 3 −1 | 3.1982 | 27.87 | 2 | 332.8 | 27.2 | 77.2 | 30.7 |
| 1 0 −3 | 3.1724 | 28.11 | 2 | 233.8 | 13.2 | 63.1 | 20.2 |
| 1 1 4 | 3.1650 | 28.17 | 2 | 242.3 | 14.1 | 67.9 | 23.3 |
| 3 2 1 | 3.0696 | 29.07 | 2 | 290.5 | 18.9 | 77.9 | 28.9 |
| −1 3 2 | 3.0535 | 29.22 | 2 | 204.4 | 9.3 | 61.5 | 17.8 |
| 2 2 4 | 3.0399 | 29.36 | 2 | 299.5 | 19.7 | 62.3 | 18.2 |
| 2 −2 1 | 3.0251 | 29.50 | 2 | 141.3 | 4.3 | 34.4 | 5.5 |
| 3 0 1 | 2.9879 | 29.88 | 2 | 171.2 | 6.2 | 43.7 | 8.6 |
| −2 1 2 | 2.9866 | 29.89 | 2 | 639.0 | 86.3 | 136.9 | 84.7 |
| 1 4 3 | 2.9848 | 29.91 | 2 | 159.5 | 5.4 | 42.7 | 8.2 |
| 1 −3 1 | 2.9653 | 30.11 | 2 | 321.7 | 21.5 | 63.9 | 18.2 |
| 0 4 2 | 2.9639 | 30.13 | 2 | 470.0 | 45.9 | 116.4 | 60.4 |
| 3 1 0 | 2.9549 | 30.22 | 2 | 164.8 | 5.6 | 30.0 | 4.0 |
| 2 3 4 | 2.9164 | 30.63 | 2 | 706.2 | 100.0 | 152.2 | 100.0 |
| 3 3 2 | 2.9041 | 30.76 | 2 | 186.7 | 6.9 | 39.4 | 6.6 |
| 2 4 3 | 2.9025 | 30.78 | 2 | 188.7 | 7.1 | 45.6 | 8.9 |
| 1 4 0 | 2.8993 | 30.81 | 2 | 141.8 | 4.0 | 34.0 | 4.9 |
| 3 0 2 | 2.8926 | 30.89 | 2 | 275.4 | 14.9 | 80.6 | 27.6 |
| 3 2 0 | 2.8355 | 31.53 | 2 | 143.2 | 3.9 | 34.9 | 5.0 |
| 0 0 4 | 2.8319 | 31.57 | 2 | 498.6 | 46.7 | 122.0 | 60.8 |
| 3 3 1 | 2.8137 | 31.78 | 2 | 221.0 | 9.0 | 55.0 | 12.2 |
| 3 3 3 | 2.8125 | 31.79 | 2 | 208.7 | 8.1 | 36.6 | 5.4 |
| 2 −2 2 | 2.7500 | 32.53 | 2 | 119.7 | 2.5 | 36.8 | 5.2 |
| 0 3 4 | 2.7412 | 32.64 | 2 | 143.3 | 3.6 | 35.8 | 4.9 |
| −2 2 2 | 2.7326 | 32.75 | 2 | 296.7 | 15.3 | 62.6 | 14.9 |
| 3 −1 1 | 2.6912 | 33.26 | 2 | 185.5 | 5.8 | 44.1 | 7.2 |
| 3 0 3 | 2.6481 | 33.82 | 2 | 160.1 | 4.1 | 37.8 | 5.1 |
| 3 0 −1 | 2.6374 | 33.96 | 2 | 183.2 | 5.4 | 37.1 | 4.9 |
| 1 −3 2 | 2.6077 | 34.36 | 2 | 460.7 | 33.2 | 104.7 | 38.2 |
| −1 4 1 | 2.6072 | 34.37 | 2 | 184.6 | 5.3 | 37.1 | 4.8 |
| 1 4 −1 | 2.5618 | 35.00 | 2 | 359.8 | 19.4 | 69.0 | 16.0 |
| −3 1 1 | 2.5026 | 35.85 | 2 | 273.0 | 10.6 | 53.7 | 9.3 |
| 1 3 5 | 2.4877 | 36.08 | 2 | 182.2 | 4.7 | 28.4 | 2.6 |
| 2 5 3 | 2.4695 | 36.35 | 2 | 273.0 | 10.3 | 50.4 | 8.0 |
| 0 4 4 | 2.4492 | 36.66 | 2 | 186.4 | 4.7 | 33.1 | 3.4 |
| 2 1 −3 | 2.4299 | 36.96 | 2 | 321.2 | 13.7 | 60.2 | 11.0 |
| 3 4 4 | 2.4239 | 37.06 | 2 | 215.7 | 6.2 | 49.6 | 7.5 |
| 2 −1 4 | 2.4069 | 37.33 | 2 | 186.8 | 4.6 | 34.0 | 3.5 |
| 2 5 1 | 2.4000 | 37.44 | 2 | 191.7 | 4.8 | 33.2 | 3.3 |
| 4 2 2 | 2.3739 | 37.87 | 2 | 421.4 | 22.4 | 85.7 | 21.4 |
| 3 −2 1 | 2.3600 | 38.10 | 2 | 211.9 | 5.6 | 34.8 | 3.5 |
| 1 0 5 | 2.3458 | 38.34 | 2 | 209.8 | 5.4 | 47.0 | 6.3 |
| 4 1 2 | 2.3429 | 38.39 | 2 | 205.9 | 5.2 | 49.8 | 7.1 |
| 3 0 −2 | 2.3375 | 38.48 | 2 | 242.9 | 7.2 | 54.1 | 8.3 |
| 3 3 5 | 2.3010 | 39.12 | 2 | 202.4 | 4.8 | 38.4 | 4.0 |
| 3 2 5 | 2.3001 | 39.13 | 2 | 278.3 | 9.1 | 60.0 | 9.9 |
| 3 4 0 | 2.2923 | 39.27 | 2 | 220.3 | 5.7 | 39.8 | 4.3 |
| −3 2 1 | 2.2883 | 39.34 | 2 | 266.8 | 8.3 | 58.9 | 9.4 |
| 0 4 −2 | 2.2637 | 39.79 | 2 | 338.3 | 13.0 | 72.5 | 14.0 |
| 2 0 5 | 2.2628 | 39.80 | 2 | 217.7 | 5.4 | 52.2 | 7.3 |
| 4 0 1 | 2.2354 | 40.31 | 2 | 214.6 | 5.1 | 38.9 | 3.9 |
| 3 5 4 | 2.2034 | 40.92 | 2 | 245.4 | 6.4 | 47.6 | 5.7 |
| −2 4 1 | 2.1815 | 41.36 | 2 | 182.9 | 3.5 | 43.4 | 4.7 |
| 1 2 −4 | 2.1231 | 42.55 | 2 | 233.5 | 5.3 | 49.1 | 5.7 |
| 1 6 2 | 2.1135 | 42.75 | 2 | 245.0 | 5.8 | 51.1 | 6.1 |
| −3 1 3 | 2.0261 | 44.69 | 2 | 232.9 | 4.7 | 48.9 | 5.2 |
| 3 6 3 | 2.0042 | 45.21 | 2 | 265.4 | 6.0 | 61.4 | 8.0 |
| 4 4 5 | 1.9866 | 45.63 | 2 | 237.4 | 4.7 | 51.2 | 5.5 |
| 1 −3 4 | 1.9593 | 46.30 | 2 | 266.3 | 5.7 | 56.0 | 6.4 |
| 3 2 −3 | 1.9152 | 47.43 | 2 | 306.1 | 7.1 | 73.4 | 10.6 |
| 4 −2 0 | 1.8908 | 48.08 | 2 | 166.9 | 2.1 | 51.7 | 5.1 |
| 1 5 6 | 1.8889 | 48.13 | 2 | 229.8 | 3.9 | 50.8 | 4.9 |
| 0 4 6 | 1.8834 | 48.28 | 2 | 596.8 | 26.1 | 146.2 | 40.7 |
| 5 3 2 | 1.8753 | 48.51 | 2 | 271.5 | 5.3 | 63.4 | 7.6 |
| 2 −5 0 | 1.8560 | 49.04 | 2 | 325.8 | 7.5 | 77.4 | 11.1 |
| 5 3 4 | 1.8428 | 49.42 | 2 | 271.0 | 5.1 | 59.8 | 6.6 |
| 5 1 3 | 1.8421 | 49.44 | 2 | 235.2 | 3.8 | 55.5 | 5.6 |
| 3 −4 0 | 1.8365 | 49.60 | 2 | 491.3 | 16.6 | 121.1 | 26.7 |
| 4 2 6 | 1.8212 | 50.04 | 2 | 242.1 | 4.0 | 68.0 | 8.3 |
| 3 0 6 | 1.8095 | 50.39 | 2 | 453.7 | 13.7 | 114.6 | 23.3 |
| 2 7 2 | 1.8020 | 50.61 | 2 | 254.8 | 4.3 | 56.3 | 5.6 |
| 3 3 −3 | 1.7870 | 51.07 | 2 | 485.7 | 15.2 | 120.2 | 25.0 |
| 2 −1 6 | 1.7748 | 51.45 | 2 | 306.9 | 6.0 | 76.2 | 9.9 |
| 3 7 3 | 1.7660 | 51.72 | 2 | 407.8 | 10.4 | 101.7 | 17.6 |
| 0 5 6 | 1.7656 | 51.74 | 2 | 199.2 | 2.5 | 53.5 | 4.9 |
| 3 7 4 | 1.7575 | 51.99 | 2 | 207.2 | 2.7 | 54.0 | 4.9 |
| 2 3 −4 | 1.7563 | 52.03 | 2 | 227.1 | 3.2 | 53.4 | 4.8 |
| 0 3 −5 | 1.7139 | 53.42 | 2 | 222.7 | 2.9 | 72.0 | 8.3 |
| 0 2 7 | 1.7110 | 53.51 | 2 | 232.6 | 3.1 | 55.7 | 5.0 |
| 0 7 1 | 1.6906 | 54.21 | 2 | 172.9 | 1.7 | 59.3 | 5.5 |
| 0 1 7 | 1.6807 | 54.56 | 2 | 238.9 | 3.2 | 57.9 | 5.2 |
| −2 5 4 | 1.6767 | 54.70 | 2 | 257.2 | 3.6 | 80.9 | 10.2 |
| 3 −1 6 | 1.6739 | 54.80 | 2 | 262.7 | 3.8 | 62.5 | 6.0 |
| 5 −1 0 | 1.6588 | 55.34 | 2 | 166.4 | 1.5 | 57.0 | 4.9 |
| 5 2 −1 | 1.6561 | 55.44 | 2 | 179.3 | 1.7 | 59.7 | 5.4 |
| 5 3 6 | 1.6509 | 55.63 | 2 | 152.4 | 1.2 | 57.2 | 4.9 |
| 5 5 1 | 1.6405 | 56.01 | 2 | 230.0 | 2.8 | 64.1 | 6.1 |
| 2 7 6 | 1.6380 | 56.10 | 2 | 214.3 | 2.4 | 69.0 | 7.1 |
| 3 −5 0 | 1.6240 | 56.63 | 2 | 236.1 | 2.8 | 60.1 | 5.3 |
| 4 6 0 | 1.6121 | 57.09 | 2 | 249.2 | 3.1 | 59.2 | 5.1 |
| 2 3 8 | 1.6047 | 57.38 | 2 | 198.8 | 2.0 | 69.0 | 6.8 |
| −3 1 5 | 1.6015 | 57.50 | 2 | 220.9 | 2.4 | 69.1 | 6.8 |
| 6 3 3 | 1.5826 | 58.25 | 2 | 221.9 | 2.4 | 60.5 | 5.1 |
| 3 4 8 | 1.5822 | 58.27 | 2 | 191.1 | 1.7 | 71.7 | 7.2 |
| 6 2 3 | 1.5762 | 58.51 | 2 | 279.4 | 3.7 | 66.9 | 6.2 |
| 5 −1 4 | 1.5760 | 58.52 | 2 | 370.4 | 6.5 | 102.2 | 14.6 |
| −3 4 4 | 1.5745 | 58.58 | 2 | 187.0 | 1.7 | 63.0 | 5.5 |
| −1 7 4 | 1.5329 | 60.33 | 2 | 296.8 | 3.9 | 79.9 | 8.5 |
| 3 7 7 | 1.5311 | 60.41 | 2 | 177.4 | 1.4 | 61.4 | 5.0 |
| 5 6 1 | 1.5265 | 60.61 | 2 | 407.7 | 7.3 | 106.5 | 15.0 |
| 1 0 −7 | 1.5210 | 60.86 | 2 | 312.5 | 4.2 | 81.8 | 8.8 |
| 1 1 8 | 1.5207 | 60.87 | 2 | 343.1 | 5.1 | 91.0 | 10.9 |
| 1 8 5 | 1.5139 | 61.17 | 2 | 272.5 | 3.2 | 66.1 | 5.7 |
| 3 −4 4 | 1.5093 | 61.38 | 2 | 221.5 | 2.1 | 74.2 | 7.1 |
| 5 −2 4 | 1.4615 | 63.61 | 2 | 300.7 | 3.6 | 80.2 | 7.9 |
| 4 6 8 | 1.4582 | 63.78 | 2 | 282.4 | 3.1 | 70.4 | 6.1 |

### Limits

As a test, six supercells were drawn from the harmonic phonons' own distribution of displacements, with zero-point motion. This is the rms force that the harmonic constants miss in them, as a share of the whole, at the first of 100, 300 and 600 K where it passes 40%. The test's supercell is smaller than the phonons', and has harmonic constants of its own. A large share need not shift an element's mean frequency much.

| T (K) | All atoms of S4 | Br | Rb | Sb |
| --- | --- | --- | --- | --- |
| 300 | 42% | 45% | 50% | 35% |

Texture, absorption, anomalous scattering and diffuse scattering are left out. In S4 42% of the rms force at 300 K isn't harmonic, so its values at that temperature and above are rough. No separate long-range electric term is added to the phonons, so the splitting of longitudinal from transverse optical modes is missing at Γ and rough near it.

## Local structure and the atoms' vibrations of polymorph S4

The phonons here are calculated in the learned interatomic potential that was used for the structure search.

Total scattering and X-ray absorption fine structure see distances between atoms, blurred by vibration. Neighbours tend to move together, so the blur is less than their separate motions would give. For two atoms joined by the unit vector d, the mean square relative displacement is σ² = d·U₁·d + d·U₂·d − 2⟨(d·u₁)(d·u₂)⟩, where U is an atom's own mean square displacement and the last term is summed over all the phonons with their phases.

### Polymorph S4

The phonons are the learned potential's, from a supercell of 1224 atoms and a mesh of 10×8×8 wave vectors. Distances are those of its static structure, with no thermal expansion.

#### Near contacts

Each row is a set of contacts that symmetry makes equal, in the first shell of its two elements. Two elements are listed if their shortest distance is within 1.25 times the larger of their nearest-neighbour distances. A shell ends at the widest gap in their distances that begins within 1.35 times the shortest. σ² is in Å². The last column is the share of the two atoms' separate motion at 300 K that their moving together removes.

| Pair | Length (Å) | In the primitive cell | σ² at 20 K | σ² at 100 K | σ² at 200 K | σ² at 300 K | σ² at 450 K | σ² at 600 K | Correlation |
| --- | --- | --- | --- | --- | --- | --- | --- | --- | --- |
| Br–Br | 2.304 | 1 | 0.0014 | 0.0014 | 0.0018 | 0.0023 | 0.0032 | 0.0041 | 98% |
| Br–Br | 2.306 | 1 | 0.0014 | 0.0015 | 0.0018 | 0.0024 | 0.0033 | 0.0042 | 98% |
| Rb–Br | 3.502 | 1 | 0.0054 | 0.0117 | 0.0220 | 0.0326 | 0.0486 | 0.0647 | 57% |
| Rb–Br | 3.503 | 1 | 0.0054 | 0.0115 | 0.0216 | 0.0320 | 0.0477 | 0.0634 | 60% |
| Rb–Br | 3.516 | 1 | 0.0054 | 0.0119 | 0.0223 | 0.0330 | 0.0493 | 0.0656 | 53% |
| Rb–Br | 3.541 | 1 | 0.0057 | 0.0128 | 0.0241 | 0.0358 | 0.0534 | 0.0711 | 57% |
| Rb–Br | 3.567 | 1 | 0.0059 | 0.0138 | 0.0261 | 0.0388 | 0.0579 | 0.0770 | 49% |
| Rb–Br | 3.575 | 1 | 0.0063 | 0.0153 | 0.0292 | 0.0434 | 0.0648 | 0.0863 | 53% |
| Rb–Br | 3.582 | 1 | 0.0062 | 0.0149 | 0.0283 | 0.0421 | 0.0629 | 0.0837 | 53% |
| Rb–Br | 3.596 | 1 | 0.0064 | 0.0152 | 0.0290 | 0.0430 | 0.0643 | 0.0856 | 54% |
| Rb–Br | 3.600 | 1 | 0.0064 | 0.0153 | 0.0292 | 0.0434 | 0.0648 | 0.0863 | 51% |
| Rb–Br | 3.602 | 1 | 0.0066 | 0.0165 | 0.0316 | 0.0470 | 0.0703 | 0.0936 | 53% |
| Rb–Br | 3.605 | 1 | 0.0062 | 0.0152 | 0.0290 | 0.0430 | 0.0643 | 0.0856 | 48% |
| Rb–Br | 3.625 | 1 | 0.0069 | 0.0175 | 0.0335 | 0.0499 | 0.0746 | 0.0993 | 44% |
| Rb–Br | 3.628 | 1 | 0.0074 | 0.0199 | 0.0383 | 0.0570 | 0.0853 | 0.1136 | 52% |
| Rb–Br | 3.634 | 1 | 0.0063 | 0.0155 | 0.0296 | 0.0440 | 0.0657 | 0.0875 | 38% |
| Rb–Br | 3.638 | 1 | 0.0079 | 0.0218 | 0.0422 | 0.0629 | 0.0941 | 0.1254 | 52% |
| Rb–Br | 3.646 | 1 | 0.0062 | 0.0150 | 0.0286 | 0.0425 | 0.0635 | 0.0846 | 40% |
| Rb–Br | 3.648 | 1 | 0.0062 | 0.0150 | 0.0286 | 0.0425 | 0.0635 | 0.0845 | 46% |
| Rb–Br | 3.651 | 1 | 0.0067 | 0.0167 | 0.0320 | 0.0476 | 0.0711 | 0.0947 | 45% |
| Rb–Br | 3.657 | 1 | 0.0067 | 0.0168 | 0.0321 | 0.0478 | 0.0714 | 0.0951 | 39% |
| Rb–Br | 3.689 | 1 | 0.0073 | 0.0196 | 0.0379 | 0.0564 | 0.0843 | 0.1123 | 43% |
| Rb–Br | 3.701 | 1 | 0.0080 | 0.0226 | 0.0438 | 0.0653 | 0.0976 | 0.1300 | 37% |
| Rb–Br | 3.705 | 1 | 0.0070 | 0.0185 | 0.0355 | 0.0528 | 0.0789 | 0.1051 | 34% |
| Rb–Br | 3.710 | 1 | 0.0066 | 0.0166 | 0.0317 | 0.0472 | 0.0705 | 0.0938 | 36% |
| Rb–Br | 3.715 | 1 | 0.0079 | 0.0222 | 0.0429 | 0.0639 | 0.0956 | 0.1273 | 33% |
| Rb–Br | 3.723 | 1 | 0.0078 | 0.0217 | 0.0419 | 0.0624 | 0.0934 | 0.1243 | 35% |
| Rb–Br | 3.726 | 1 | 0.0080 | 0.0225 | 0.0435 | 0.0649 | 0.0971 | 0.1293 | 32% |
| Rb–Br | 3.732 | 1 | 0.0069 | 0.0181 | 0.0347 | 0.0516 | 0.0771 | 0.1027 | 29% |
| Rb–Br | 3.741 | 1 | 0.0076 | 0.0208 | 0.0402 | 0.0598 | 0.0895 | 0.1192 | 36% |
| Rb–Br | 3.802 | 1 | 0.0075 | 0.0204 | 0.0394 | 0.0588 | 0.0879 | 0.1170 | 26% |
| Rb–Br | 3.819 | 1 | 0.0089 | 0.0268 | 0.0522 | 0.0779 | 0.1166 | 0.1554 | 24% |
| Rb–Br | 3.872 | 1 | 0.0154 | 0.0574 | 0.1133 | 0.1695 | 0.2540 | 0.3385 | 13% |
| Sb–Br | 2.473 | 1 | 0.0014 | 0.0014 | 0.0019 | 0.0025 | 0.0035 | 0.0046 | 97% |
| Sb–Br | 2.491 | 1 | 0.0014 | 0.0015 | 0.0020 | 0.0027 | 0.0039 | 0.0051 | 97% |
| Sb–Br | 2.499 | 1 | 0.0014 | 0.0016 | 0.0021 | 0.0028 | 0.0040 | 0.0053 | 94% |
| Sb–Br | 2.515 | 1 | 0.0015 | 0.0016 | 0.0022 | 0.0029 | 0.0042 | 0.0055 | 96% |
| Sb–Br | 2.517 | 1 | 0.0015 | 0.0017 | 0.0023 | 0.0031 | 0.0045 | 0.0058 | 94% |
| Sb–Br | 2.528 | 1 | 0.0015 | 0.0017 | 0.0023 | 0.0031 | 0.0045 | 0.0059 | 96% |
| Sb–Br | 2.529 | 1 | 0.0015 | 0.0017 | 0.0024 | 0.0032 | 0.0046 | 0.0060 | 98% |
| Sb–Br | 2.537 | 1 | 0.0015 | 0.0017 | 0.0024 | 0.0032 | 0.0046 | 0.0061 | 93% |
| Sb–Br | 2.538 | 1 | 0.0016 | 0.0017 | 0.0024 | 0.0033 | 0.0047 | 0.0062 | 94% |
| Sb–Br | 2.538 | 1 | 0.0015 | 0.0017 | 0.0024 | 0.0033 | 0.0047 | 0.0061 | 92% |
| Sb–Br | 2.541 | 1 | 0.0016 | 0.0017 | 0.0024 | 0.0033 | 0.0047 | 0.0062 | 93% |
| Sb–Br | 2.543 | 1 | 0.0016 | 0.0017 | 0.0024 | 0.0033 | 0.0048 | 0.0063 | 93% |
| Sb–Br | 2.545 | 1 | 0.0016 | 0.0017 | 0.0024 | 0.0033 | 0.0048 | 0.0063 | 92% |
| Sb–Br | 2.545 | 1 | 0.0016 | 0.0017 | 0.0025 | 0.0034 | 0.0048 | 0.0063 | 93% |
| Sb–Br | 2.551 | 1 | 0.0016 | 0.0018 | 0.0026 | 0.0035 | 0.0051 | 0.0067 | 93% |
| Sb–Br | 2.556 | 1 | 0.0016 | 0.0018 | 0.0025 | 0.0035 | 0.0050 | 0.0065 | 92% |
| Sb–Br | 2.557 | 1 | 0.0016 | 0.0018 | 0.0026 | 0.0035 | 0.0051 | 0.0067 | 95% |
| Sb–Br | 2.562 | 1 | 0.0016 | 0.0018 | 0.0026 | 0.0036 | 0.0052 | 0.0068 | 91% |
| Sb–Br | 2.566 | 1 | 0.0017 | 0.0020 | 0.0029 | 0.0040 | 0.0057 | 0.0075 | 91% |
| Sb–Br | 2.568 | 1 | 0.0016 | 0.0019 | 0.0028 | 0.0038 | 0.0055 | 0.0072 | 91% |
| Sb–Br | 2.570 | 1 | 0.0016 | 0.0019 | 0.0027 | 0.0037 | 0.0054 | 0.0071 | 92% |
| Sb–Br | 2.575 | 1 | 0.0017 | 0.0019 | 0.0028 | 0.0039 | 0.0056 | 0.0073 | 92% |
| Sb–Br | 2.578 | 1 | 0.0017 | 0.0019 | 0.0028 | 0.0039 | 0.0056 | 0.0073 | 92% |
| Sb–Br | 2.588 | 1 | 0.0017 | 0.0020 | 0.0029 | 0.0041 | 0.0058 | 0.0077 | 91% |

Where a shell is narrow, a measurement sees its thermal σ² and the static variance of its lengths added together. By kind, and split at any gap of over 0.2 Å, these are:

| Pair | Contacts in the primitive cell | Mean length (Å) | Static variance (Å²) | Thermal σ² at 20 K (Å²) | At 300 K | Range of lengths (Å) | Range of σ² at 300 K |
| --- | --- | --- | --- | --- | --- | --- | --- |
| Br–Br | 2 | 2.305 | 0.0000 | 0.0014 | 0.0023 | 2.304 to 2.306 | 0.0023 to 0.0024 |
| Rb–Br | 31 | 3.653 | 0.0079 | 0.0071 | 0.0535 | 3.502 to 3.872 | 0.0320 to 0.1695 |
| Sb–Br | 24 | 2.542 | 0.0008 | 0.0016 | 0.0034 | 2.473 to 2.588 | 0.0025 to 0.0041 |

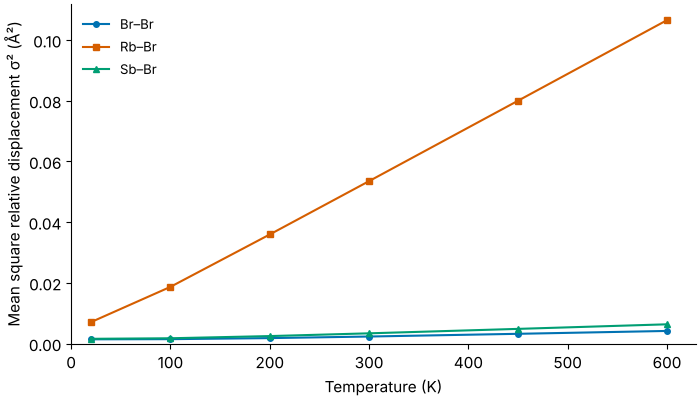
The mean σ² of each kind of near contact in S4. A stiff bond has a small value that rises slowly.

#### Pair distribution

Every pair within 13.5 Å adds a Gaussian of variance σ² at its distance. With ρᵢⱼ(r) the pairs of two elements per Å and per atom, each counted from both of its atoms, ρ the atoms per Å³ and w an element's weight, G(r) = Σ wᵢ·wⱼ·ρᵢⱼ(r)/(⟨w⟩²·r) − 4πr·ρ. Here ρ = 1/34.200. For X-rays w is taken as the atomic number, and for neutrons it is the natural element's scattering length in pymatgen's table. At 300 K, in 1/Å²:

| r (Å) | X-rays | neutrons |
| --- | --- | --- |
| 1.20 | −0.44 | −0.44 |
| 1.30 | −0.48 | −0.48 |
| 1.40 | −0.51 | −0.51 |
| 1.50 | −0.55 | −0.55 |
| 1.60 | −0.59 | −0.59 |
| 1.70 | −0.62 | −0.62 |
| 1.80 | −0.66 | −0.66 |
| 1.90 | −0.70 | −0.70 |
| 2.00 | −0.73 | −0.73 |
| 2.10 | −0.77 | −0.77 |
| 2.20 | −0.77 | −0.77 |
| 2.30 | −0.49 | −0.43 |
| 2.40 | −0.46 | −0.58 |
| 2.50 | 2.55 | 1.40 |
| 2.60 | 1.71 | 0.83 |
| 2.70 | −0.77 | −0.84 |
| 2.80 | −1.00 | −0.99 |
| 2.90 | −1.00 | −0.99 |
| 3.00 | −0.98 | −0.97 |
| 3.10 | −0.92 | −0.89 |
| 3.20 | −0.78 | −0.73 |
| 3.30 | −0.45 | −0.36 |
| 3.40 | 0.30 | 0.51 |
| 3.50 | 1.55 | 1.98 |
| 3.60 | 2.47 | 3.07 |
| 3.70 | 2.19 | 2.74 |
| 3.80 | 1.31 | 1.70 |
| 3.90 | 0.59 | 0.87 |
| 4.00 | 0.11 | 0.31 |
| 4.10 | −0.24 | −0.09 |
| 4.20 | −0.47 | −0.37 |
| 4.30 | −0.58 | −0.54 |
| 4.40 | −0.61 | −0.62 |
| 4.50 | −0.57 | −0.64 |
| 4.60 | −0.53 | −0.64 |
| 4.70 | −0.50 | −0.64 |
| 4.80 | −0.50 | −0.67 |
| 4.90 | −0.51 | −0.69 |
| 5.00 | −0.33 | −0.49 |
| 5.10 | −0.09 | −0.21 |
| 5.20 | −0.31 | −0.46 |
| 5.30 | −0.47 | −0.62 |
| 5.40 | −0.47 | −0.58 |
| 5.50 | −0.45 | −0.52 |
| 5.60 | −0.37 | −0.44 |
| 5.70 | −0.21 | −0.29 |
| 5.80 | 0.03 | −0.07 |
| 5.90 | 0.31 | 0.19 |
| 6.00 | 0.52 | 0.41 |
| 6.10 | 0.60 | 0.55 |
| 6.20 | 0.57 | 0.60 |
| 6.30 | 0.46 | 0.58 |
| 6.40 | 0.34 | 0.51 |
| 6.50 | 0.23 | 0.43 |
| 6.60 | 0.14 | 0.35 |
| 6.70 | 0.09 | 0.30 |
| 6.80 | 0.08 | 0.28 |
| 6.90 | 0.12 | 0.29 |
| 7.00 | 0.22 | 0.31 |
| 7.10 | 0.30 | 0.32 |
| 7.20 | 0.32 | 0.30 |
| 7.30 | 0.28 | 0.24 |
| 7.40 | 0.21 | 0.15 |
| 7.50 | 0.16 | 0.06 |
| 7.60 | 0.13 | −0.01 |
| 7.70 | 0.11 | −0.07 |
| 7.80 | 0.07 | −0.13 |
| 7.90 | −0.03 | −0.21 |
| 8.00 | −0.18 | −0.31 |

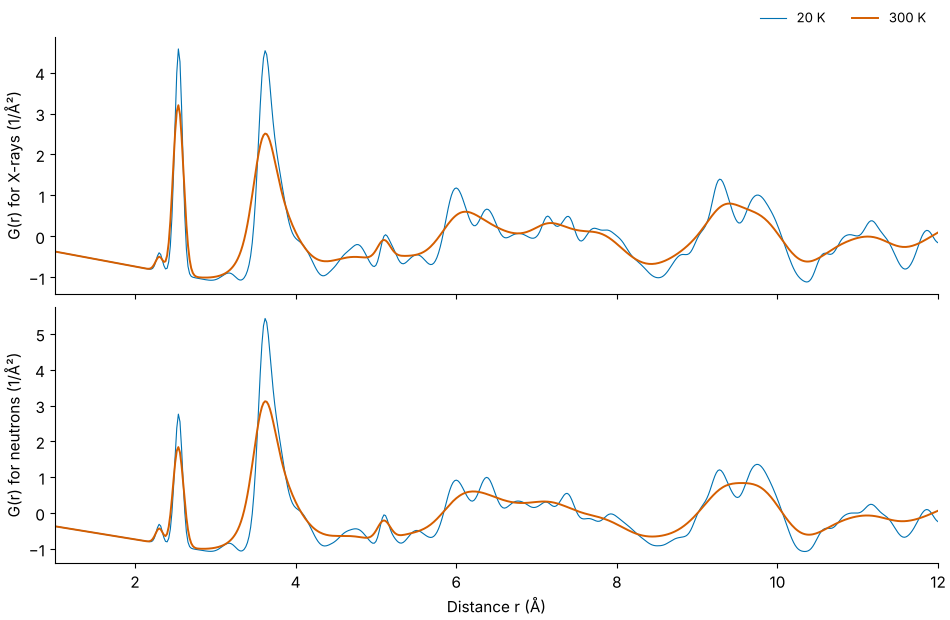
The reduced pair distribution function of S4 at 20 and 300 K, weighted for X-rays and for neutrons. The peaks' widths come from harmonic vibration alone, with no instrument's blur.

#### Kinetic energies and isotopes

An atom's kinetic energy K is half of its share of every mode's energy, and its mean force constant is its mass times its mean square angular frequency. K exceeds the classical 3kT/2 by an amount that, when hot, goes as the force constant over the mass, so among one element's sites the stiffest draws the heavy isotopes most. Modes too soft to count elsewhere are given their classical energy here. For a nominal isotope one unit heavier than the element's mean mass m, whether or not it has one, ln β = (K/kT − 3/2)/(m + 1), to first order in the mass. For the first site below at 300 K that is (39.939/25.852 − 1.5)/(79.90 + 1) = 0.55×10⁻³. Between two phases at equilibrium the difference of their 1000 ln β is the vibrational part of the fractionation, per thousand. In the heaviest elements the nucleus's size matters more.

| Element | Atoms | Nearest neighbour (Å) | K at 20 K (meV) | K at 300 K | K at 600 K | Force constant (N/m) | 1000 ln β at 300 K | At 600 K |
| --- | --- | --- | --- | --- | --- | --- | --- | --- |
| Br | 1 | 2.517 | 10.077 | 39.939 | 78.143 | 75 | 0.55 | 0.14 |
| Br | 1 | 2.515 | 9.160 | 39.876 | 78.112 | 71 | 0.52 | 0.13 |
| Br | 1 | 2.575 | 10.387 | 39.920 | 78.132 | 73 | 0.55 | 0.14 |
| Br | 1 | 2.588 | 9.639 | 39.781 | 78.062 | 64 | 0.48 | 0.12 |
| Br | 1 | 2.551 | 10.324 | 39.922 | 78.133 | 73 | 0.55 | 0.14 |
| Br | 1 | 2.566 | 10.218 | 39.892 | 78.118 | 71 | 0.53 | 0.13 |
| Br | 1 | 2.557 | 8.810 | 39.764 | 78.054 | 63 | 0.47 | 0.12 |
| Br | 1 | 2.543 | 10.166 | 39.927 | 78.136 | 74 | 0.55 | 0.14 |
| Br | 1 | 2.578 | 10.152 | 39.865 | 78.104 | 70 | 0.52 | 0.13 |
| Br | 1 | 2.529 | 9.326 | 39.842 | 78.094 | 68 | 0.51 | 0.13 |
| Br | 1 | 2.499 | 9.971 | 39.968 | 78.158 | 77 | 0.57 | 0.14 |
| Br | 1 | 2.541 | 10.381 | 39.965 | 78.155 | 76 | 0.57 | 0.14 |
| Br | 1 | 2.538 | 10.124 | 39.914 | 78.130 | 73 | 0.54 | 0.14 |
| Br | 1 | 2.562 | 10.306 | 39.925 | 78.135 | 74 | 0.55 | 0.14 |
| Br | 1 | 2.528 | 9.057 | 39.825 | 78.086 | 67 | 0.50 | 0.13 |
| Br | 1 | 2.537 | 10.099 | 39.943 | 78.145 | 75 | 0.56 | 0.14 |
| Br | 1 | 2.304 | 9.270 | 40.076 | 78.219 | 85 | 0.62 | 0.16 |
| Br | 1 | 2.491 | 9.159 | 39.918 | 78.134 | 74 | 0.55 | 0.14 |
| Br | 1 | 2.473 | 9.355 | 39.991 | 78.172 | 78 | 0.58 | 0.15 |
| Br | 1 | 2.304 | 9.415 | 40.128 | 78.245 | 88 | 0.65 | 0.16 |
| Br | 1 | 2.545 | 10.088 | 39.925 | 78.135 | 74 | 0.55 | 0.14 |
| Br | 1 | 2.538 | 9.874 | 39.896 | 78.121 | 72 | 0.53 | 0.14 |
| Br | 1 | 2.545 | 9.818 | 39.881 | 78.113 | 71 | 0.53 | 0.13 |
| Br | 1 | 2.556 | 10.464 | 39.962 | 78.154 | 76 | 0.57 | 0.14 |
| Br | 1 | 2.568 | 10.516 | 39.953 | 78.149 | 75 | 0.56 | 0.14 |
| Br | 1 | 2.306 | 9.434 | 40.104 | 78.233 | 86 | 0.63 | 0.16 |
| Br | 1 | 2.570 | 10.286 | 39.910 | 78.127 | 73 | 0.54 | 0.14 |
| Br | 1 | 2.306 | 9.039 | 40.060 | 78.211 | 84 | 0.61 | 0.16 |
| Rb | 1 | 3.502 | 5.696 | 39.060 | 77.697 | 19 | 0.13 | 0.03 |
| Rb | 1 | 3.575 | 4.916 | 38.979 | 77.657 | 14 | 0.09 | 0.02 |
| Rb | 1 | 3.516 | 5.866 | 39.078 | 77.707 | 20 | 0.13 | 0.03 |
| Sb | 1 | 2.517 | 16.050 | 41.484 | 78.930 | 267 | 0.85 | 0.22 |
| Sb | 1 | 2.491 | 12.095 | 40.584 | 78.472 | 178 | 0.57 | 0.14 |
| Sb | 1 | 2.499 | 16.102 | 41.490 | 78.933 | 267 | 0.85 | 0.22 |
| Sb | 1 | 2.538 | 16.070 | 41.485 | 78.931 | 267 | 0.85 | 0.22 |
| Sb | 1 | 2.473 | 12.064 | 40.618 | 78.490 | 181 | 0.58 | 0.15 |

### Limits

As a test, six supercells were drawn from the harmonic phonons' own distribution of displacements, with zero-point motion. This is the rms force that the harmonic constants miss in them, as a share of the whole, at the first of 100, 300 and 600 K where it passes 40%. The test's supercell is smaller than the phonons', and has harmonic constants of its own. A large share need not shift an element's mean frequency much.

| T (K) | All atoms of S4 | Br | Rb | Sb |
| --- | --- | --- | --- | --- |
| 300 | 42% | 45% | 50% | 35% |

The motion is harmonic, so the peaks are symmetric. These values have no error bar of their own. In S4 42% of the rms force at 300 K isn't harmonic, so its values at that temperature and above are rough. No separate long-range electric term is added to the phonons, so the splitting of longitudinal from transverse optical modes is missing at Γ and rough near it. The Rb–Br shell has no clear end, as the next distance after 3.872 Å is 4.228 Å.

## Optical properties of Rb3Sb5Br28 in polymorph S4

It is one ordered structure, in space group P1.

#### Set-up

The cell has 36 atoms, and these vectors in Å, which fix the axes x, y and z and all fractional coordinates: a₁ = (9.3243, 0.0288, -0.0449); a₂ = (4.0625, 11.9441, 0.0568); a₃ = (4.5323, 3.9637, 11.2139). The ground state is that of r²SCAN+rVV10 in VASP, at 600 eV on a 2×2×2 mesh, with 298 valence electrons.

```
       N       E                     dE             d eps       ncg     rms          rms(c)
DAV:   1    -0.566396692935E+03   -0.56640E+03   -0.92268E+00  4704   0.230E+01    0.492E+01
DAV:   2    -0.566399390939E+03   -0.26980E-02   -0.13821E+00  4984   0.110E+01    0.359E+01
DAV:   3    -0.566403297511E+03   -0.39066E-02   -0.80483E-01  5080   0.626E+00    0.391E+01
DAV:   4    -0.566355342289E+03    0.47955E-01   -0.50886E-01  4912   0.477E+00    0.783E+00
DAV:   5    -0.566361807393E+03   -0.64651E-02   -0.94828E-02  5544   0.174E+00    0.770E+00
DAV:   6    -0.566360256606E+03    0.15508E-02   -0.18885E-02  5736   0.603E-01    0.155E+00
DAV:   7    -0.566360494390E+03   -0.23778E-03   -0.87951E-03  5888   0.285E-01    0.275E+00
DAV:   8    -0.566360477494E+03    0.16896E-04   -0.21501E-03  5888   0.124E-01    0.291E+00
DAV:   9    -0.566360272407E+03    0.20509E-03   -0.73003E-04  5720   0.948E-02    0.163E+00
DAV:  10    -0.566360236542E+03    0.35864E-04   -0.10253E-03  5672   0.782E-02    0.563E-01
DAV:  11    -0.566360248443E+03   -0.11900E-04   -0.22982E-04  3256   0.479E-02    0.422E-01
DAV:  12    -0.566360251904E+03   -0.34610E-05   -0.69182E-05  2736   0.585E-02
   1 F= -.56636025E+03 E0= -.56636025E+03  d E =-.318435E-12
```

Its density was then held while many empty bands were found on other meshes. ε₂ is the sum of the squared dipoles of all the vertical transitions at each energy, integrated by tetrahedra, and ε₁ follows from it by the Kramers–Kronig relation. This treats electrons and holes as independent, so it has no excitons, no local fields and no transitions that need a phonon. These are the optical run's main settings.

```
ENCUT = 600
NBANDS = 493
ISMEAR = -5
SIGMA = 0.03
METAGGA = R2SCAN
LUSE_VDW = True
BPARAM = 11.95
CPARAM = 0.0093
ICHARG = 11
LOPTICS = True
OMEGAMAX = 120
NEDOS = 12001
CSHIFT = 1e-06
```

#### Convergence

On the 2×2×2 mesh VASP's real part begins with the static tensor:

```
  frequency dependent      REAL DIELECTRIC FUNCTION (independent particle, no local field effects) density-density
     E(ev)        X           Y           Z          XY          YZ          ZX
    0.000000    5.062322    4.993060    4.936297   -0.205778   -0.048562    0.202661
```

On the 3×2×2 mesh VASP's real part begins with the static tensor:

```
  frequency dependent      REAL DIELECTRIC FUNCTION (independent particle, no local field effects) density-density
     E(ev)        X           Y           Z          XY          YZ          ZX
    0.000000    5.039449    4.986866    4.940663   -0.204914   -0.038814    0.203556
```

| Mesh | Distinct points | Bands | Complete to (eV) | Least direct gap (eV) | ε₁(0) along x | Along y | Along z | Mean |
| --- | --- | --- | --- | --- | --- | --- | --- | --- |
| 2×2×2 | 8 | 496 | 24.38 | 0.789 | 5.062 | 4.993 | 4.936 | 4.997 |
| 3×2×2 | 8 | 496 | 24.37 | 0.789 | 5.039 | 4.987 | 4.941 | 4.989 |

A run is complete up to its top band's lowest level, measured from the valence top. VASP rounds the number of bands up to suit its processors, so two meshes can have unlike numbers. The finer mesh is the one used from here on. As a check, the static limit was also summed directly from the dipoles at the mesh's points, as ε = 1 + (8π e²/V) Σ w r²/ΔE, where r² is the squared dipole as a mean over x, y and z, with e² = 14.400 eV Å, V = 1247.21 Å³ and w each point's weight with its spins. That gives 4.988, against 4.989 from VASP. Up to 22 eV, where both runs are complete, this sum is 4.974 on the coarser mesh and 4.949 on the finer. The table shows how this sum and the oscillator strengths build up with the transitions' energy.

| Up to (eV) | ε₁(0) so far | Electrons' worth of strength |
| --- | --- | --- |
| 1 | 1.038 | 0.03 |
| 2 | 1.634 | 1.40 |
| 3 | 1.983 | 3.29 |
| 4 | 2.270 | 6.40 |
| 5 | 2.590 | 12.29 |
| 6 | 3.111 | 26.51 |
| 7 | 3.438 | 39.02 |
| 8 | 3.665 | 50.29 |
| 10 | 4.124 | 84.59 |
| 12 | 4.476 | 122.73 |
| 14 | 4.695 | 155.58 |
| 16 | 4.797 | 176.11 |
| 18 | 4.871 | 195.54 |
| 20 | 4.922 | 211.84 |
| 22 | 4.949 | 222.76 |
| 24 | 4.965 | 230.29 |
| 26 | 4.974 | 235.55 |
| 28 | 4.978 | 237.57 |
| 30 | 4.979 | 238.58 |
| all | 4.988 | 253.16 |

A complete set of bands would give about the cell's 298 electrons, so 45 are missing, all in transitions above 24.37 eV. One electron's strength at the energy ΔE adds (4π e² ħ²/mV)/ΔE² = 1.11 eV²/ΔE² to the static permittivity. So the permittivity here is too low, by at most 45 × 1.11/24.37² = 0.08, and by less as far as those transitions lie higher.

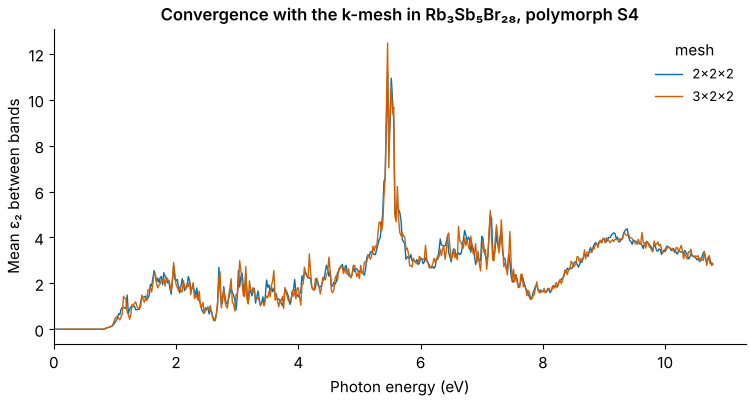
The mean ε₂ of transitions between bands on each k-mesh, as calculated, with no shift and no further smoothing.

#### The gap

The band edges were sought on the finer mesh and in a further run at the held density, at Γ and at the band edges' own points. These are VASP's levels in eV round the gap, where the edges and the least direct gap lie.

```
 k-point     2 :       0.3333    0.5000    0.0000
  band No.  band energies     occupation
    148      -0.4392      2.00000
    149      -0.2842      2.00000
    150       0.6910      0.00000
    151       0.8620      0.00000
 k-point     1 :       0.0000    0.5000    0.0000
  band No.  band energies     occupation
    148      -0.4438      2.00000
    149      -0.2907      2.00000
    150       0.4986      0.00000
    151       0.9176      0.00000
```

So r²SCAN+rVV10 has the valence top at (0.333, 0.5, 0) and the conduction bottom at (0, 0.5, 0), and its gap is 0.4986 − (-0.2842) = 0.783 eV. The least direct gap is 0.789 eV, at (0, 0.5, 0).

A semilocal functional tends to make gaps too narrow, so the levels were calculated again in the hybrid HSE06. A gap needs fewer k-points than a spectrum does. It was run at 500 eV on a 3×2×2 mesh, with the band edges' own points added at no weight where the mesh lacks them. r²SCAN was run first with the same settings and no rVV10, to give the starting orbitals and a gap to compare with.

```
 k-point     4 :       0.3333    0.5000    0.0000
  band No.  band energies     occupation
    148      -0.4297      2.00000
    149      -0.2763      2.00000
    150       0.7016      0.00000
    151       0.8711      0.00000
 k-point     3 :       0.0000    0.5000    0.0000
  band No.  band energies     occupation
    148      -0.4346      2.00000
    149      -0.2824      2.00000
    150       0.5118      0.00000
    151       0.9267      0.00000
```

Its gap is 0.5118 − (-0.2763) = 0.788 eV, and its least direct gap among these few points 0.794 eV. The hybrid then took these settings and cycles.

```
ENCUT = 500
NBANDS = 160
GGA = PE
LHFCALC = True
HFSCREEN = 0.20787
PRECFOCK = Fast
```

```
       N       E                     dE             d eps       ncg     rms          rms(c)
DAV:   1    -0.123114335728E+03   -0.12311E+03   -0.52335E+00  4000   0.126E+01    0.357E+00
DAV:   2    -0.123198073628E+03   -0.83738E-01   -0.62026E-01  4624   0.592E+00    0.932E+00
DAV:   3    -0.123202922223E+03   -0.48486E-02   -0.51978E-02  4224   0.111E+00    0.670E+00
DAV:   4    -0.123202466147E+03    0.45608E-03   -0.82542E-03  2608   0.544E-01    0.553E+00
DAV:   5    -0.123202403914E+03    0.62234E-04   -0.67655E-03  2568   0.418E-01    0.414E+00
DAV:   6    -0.123202421444E+03   -0.17530E-04   -0.13066E-03  1608   0.524E-01    0.312E+00
DAV:   7    -0.123202438553E+03   -0.17109E-04   -0.99279E-04  1488   0.447E-01
   1 F= -.12320244E+03 E0= -.12320244E+03  d E =-.429339E-22
```

These are its levels at every point that was run.

```
 k-point     1 :       0.0000    0.0000    0.0000
  band No.  band energies     occupation
    148      -0.9133      2.00000
    149      -0.7552      2.00000
    150       0.7477      0.00000
    151       1.1606      0.00000
 k-point     2 :       0.3333    0.0000    0.0000
  band No.  band energies     occupation
    148      -0.8486      2.00000
    149      -0.7306      2.00000
    150       0.9169      0.00000
    151       1.1112      0.00000
 k-point     3 :       0.0000    0.5000    0.0000
  band No.  band energies     occupation
    148      -0.9011      2.00000
    149      -0.7522      2.00000
    150       0.7129      0.00000
    151       1.1737      0.00000
 k-point     4 :       0.3333    0.5000    0.0000
  band No.  band energies     occupation
    148      -0.8873      2.00000
    149      -0.7357      2.00000
    150       0.9183      0.00000
    151       1.1137      0.00000
 k-point     5 :       0.0000    0.0000    0.5000
  band No.  band energies     occupation
    148      -0.9406      2.00000
    149      -0.8108      2.00000
    150       0.9883      0.00000
    151       1.0088      0.00000
 k-point     6 :       0.3333    0.0000    0.5000
  band No.  band energies     occupation
    148      -0.8869      2.00000
    149      -0.7907      2.00000
    150       0.9532      0.00000
    151       1.0741      0.00000
 k-point     7 :       0.0000    0.5000    0.5000
  band No.  band energies     occupation
    148      -0.8942      2.00000
    149      -0.8054      2.00000
    150       0.9685      0.00000
    151       1.0001      0.00000
 k-point     8 :       0.3333    0.5000    0.5000
  band No.  band energies     occupation
    148      -0.8670      2.00000
    149      -0.7960      2.00000
    150       0.9795      0.00000
    151       1.0655      0.00000
```

The valence top lies at (0.333, 0, 0) and the conduction bottom at (0, 0.5, 0), so the gap is 0.7129 − (-0.7306) = 1.444 eV. Among these points the least direct gap is 1.465 eV, at (0, 0.5, 0). At the same settings the hybrid thus changes the gap by +0.655 eV. Those settings, with no rVV10, a lower cutoff and fewer points, take the gap from r²SCAN+rVV10's 0.783 to 0.788 eV, which no error bar here covers. Against the gap of the spectrum's own bands, HSE06's lies 1.4435 − 0.7828 = 0.6607 eV higher. Moving all their empty levels up by that puts their least direct gap at 0.789 + 0.661 = 1.45 eV.

For an error bar both were run again on a 2×2×2 mesh. First r²SCAN, then HSE06:

```
 k-point     4 :       0.5000    0.5000    0.0000
  band No.  band energies     occupation
    148      -0.4305      2.00000
    149      -0.2709      2.00000
    150       0.7794      0.00000
    151       0.8271      0.00000
 k-point     3 :       0.0000    0.5000    0.0000
  band No.  band energies     occupation
    148      -0.4349      2.00000
    149      -0.2827      2.00000
    150       0.5126      0.00000
    151       0.9276      0.00000
```

```
 k-point     2 :       0.5000    0.0000    0.0000
  band No.  band energies     occupation
    148      -0.8386      2.00000
    149      -0.7063      2.00000
    150       0.9958      0.00000
    151       1.0723      0.00000
 k-point     3 :       0.0000    0.5000    0.0000
  band No.  band energies     occupation
    148      -0.9011      2.00000
    149      -0.7518      2.00000
    150       0.7128      0.00000
    151       1.1733      0.00000
```

Here the gaps are 0.5126 − (-0.2709) = 0.783 eV and 0.7128 − (-0.7063) = 1.419 eV, so the hybrid's change is +0.636 eV. HSE06's gaps on the two meshes differ by |1.4435 − 1.4191| = 0.0244 eV.

Heavy atoms' orbitals make up part of the band edges, so r²SCAN was also run with spinors and spin–orbit coupling, self-consistently on a 2×1×1 mesh with the band edges' own points added. These are the edges without the coupling, and then with it, where each level holds one electron.

```
 k-point     2 :       0.5000    0.0000    0.0000
  band No.  band energies     occupation
    148      -0.5520      2.00000
    149      -0.4094      2.00000
    150       0.6651      0.00000
    151       0.7216      0.00000
 k-point     4 :       0.0000    0.5000    0.0000
  band No.  band energies     occupation
    148      -0.5807      2.00000
    149      -0.4256      2.00000
    150       0.3976      0.00000
    151       0.8120      0.00000
```

```
 k-point     3 :       0.3333    0.5000    0.0000
  band No.  band energies     occupation
    295      -0.5619      1.00000
    296      -0.5262      1.00000
    297      -0.3439      1.00000
    298      -0.3331      1.00000
    299       0.6179      0.00000
    300       0.6203      0.00000
    301       0.7831      0.00000
    302       0.7882      0.00000
 k-point     4 :       0.0000    0.5000    0.0000
  band No.  band energies     occupation
    295      -0.5395      1.00000
    296      -0.5395      1.00000
    297      -0.3447      1.00000
    298      -0.3447      1.00000
    299       0.4307      0.00000
    300       0.4307      0.00000
    301       0.8400      0.00000
    302       0.8400      0.00000
```

The gap goes from 0.3976 − (-0.4094) = 0.807 eV to 0.4307 − (-0.3331) = 0.764 eV, a change of -0.043 eV. Added to HSE06's gap, that gives 1.40 eV. The spectrum below leaves the coupling out.

#### Which transitions are allowed

A transition's oscillator strength along an axis is f = ΔE |r|² / (ħ²/2m), with r the dipole between its two states, read from VASP's file WAVEDER. It is added up over degenerate levels, for one spin. ħ²/2m is 3.810 eV Å². Here and below, physical constants are CODATA's. V1 is the highest filled band and C1 the lowest empty one. Here a transition counts as allowed if f reaches 0.05 along some axis, as forbidden if it stays under 0.001, and as weak in between. These are the lowest at the points of the further run, among those from at most the 11 highest filled bands to at most the 7 lowest empty ones, with r²SCAN+rVV10's own energies.

At (0, 0.5, 0):

| ΔE (eV) | From | To | r² along x, y, z (Å²) | f along x | f along y | f along z | Kind |
| --- | --- | --- | --- | --- | --- | --- | --- |
| 0.789 | V1 (Br p 98%) | C1 (Br p 68% and Sb s 27%) | 0.0007, 0.1084, 0.0001 | 0.0001 | 0.0225 | 0.0000 | weak |
| 0.942 | V2 (Br p 97%) | C1 (Br p 68% and Sb s 27%) | 0.0238, 0.6147, 0.2930 | 0.0059 | 0.1520 | 0.0725 | allowed |
| 1.009 | V3 (Br p 91%) | C1 (Br p 68% and Sb s 27%) | 0.0006, 0.1035, 0.0063 | 0.0001 | 0.0274 | 0.0017 | weak |
| 1.105 | V4 (Br p 96%) | C1 (Br p 68% and Sb s 27%) | 0.0404, 0.1154, 0.0447 | 0.0117 | 0.0335 | 0.0130 | weak |
| 1.139 | V5 (Br p 93%) | C1 (Br p 68% and Sb s 27%) | 0.0394, 0.0142, 0.0018 | 0.0118 | 0.0042 | 0.0005 | weak |
| 1.208 | V1 (Br p 98%) | C2 (Br p 71% and Sb s 26%) | 0.0503, 0.0000, 0.0022 | 0.0159 | 0.0000 | 0.0007 | weak |
| 1.214 | V6 (Br p 91%) | C1 (Br p 68% and Sb s 27%) | 0.1295, 0.0099, 0.0160 | 0.0413 | 0.0032 | 0.0051 | weak |
| 1.234 | V7 (Br p 98%) | C1 (Br p 68% and Sb s 27%) | 0.0900, 0.0996, 0.0780 | 0.0291 | 0.0323 | 0.0253 | weak |
| 1.318 | V8 (Br p 98%) | C1 (Br p 68% and Sb s 27%) | 0.0881, 0.0372, 0.2224 | 0.0305 | 0.0129 | 0.0769 | allowed |
| 1.361 | V2 (Br p 97%) | C2 (Br p 71% and Sb s 26%) | 0.0289, 0.0545, 0.0010 | 0.0103 | 0.0195 | 0.0004 | weak |
| 1.368 | V9 (Br p 98%) | C1 (Br p 68% and Sb s 27%) | 0.1357, 0.0421, 0.3460 | 0.0487 | 0.0151 | 0.1242 | allowed |
| 1.392 | V10 (Br p 98%) | C1 (Br p 68% and Sb s 27%) | 0.1065, 0.0792, 0.0760 | 0.0389 | 0.0289 | 0.0278 | weak |

At (0.333, 0.5, 0):

| ΔE (eV) | From | To | r² along x, y, z (Å²) | f along x | f along y | f along z | Kind |
| --- | --- | --- | --- | --- | --- | --- | --- |
| 0.975 | V1 (Br p 97%) | C1 (Br p 70% and Sb s 26%) | 0.0962, 0.0973, 0.0325 | 0.0246 | 0.0249 | 0.0083 | weak |
| 1.130 | V2 (Br p 98%) | C1 (Br p 70% and Sb s 26%) | 0.0171, 0.2234, 0.0454 | 0.0051 | 0.0663 | 0.0135 | allowed |
| 1.146 | V1 (Br p 97%) | C2 (Br p 71% and Sb s 26%) | 0.0026, 0.0450, 0.0355 | 0.0008 | 0.0135 | 0.0107 | weak |
| 1.213 | V3 (Br p 89%) | C1 (Br p 70% and Sb s 26%) | 0.0437, 0.0630, 0.0018 | 0.0139 | 0.0201 | 0.0006 | weak |
| 1.301 | V2 (Br p 98%) | C2 (Br p 71% and Sb s 26%) | 0.0154, 0.0833, 0.0123 | 0.0053 | 0.0284 | 0.0042 | weak |
| 1.305 | V4 (Br p 94%) | C1 (Br p 70% and Sb s 26%) | 0.0067, 0.0290, 0.1017 | 0.0023 | 0.0100 | 0.0348 | weak |
| 1.336 | V5 (Br p 95%) | C1 (Br p 70% and Sb s 26%) | 0.0073, 0.0419, 0.0134 | 0.0026 | 0.0147 | 0.0047 | weak |
| 1.376 | V6 (Br p 97%) | C1 (Br p 70% and Sb s 26%) | 0.0035, 0.0001, 0.0014 | 0.0013 | 0.0001 | 0.0005 | weak |
| 1.385 | V3 (Br p 89%) | C2 (Br p 71% and Sb s 26%) | 0.0124, 0.0117, 0.0454 | 0.0045 | 0.0043 | 0.0165 | weak |
| 1.432 | V1 (Br p 97%) | C3 (Br p 71% and Sb s 26%) | 0.0134, 0.0025, 0.0228 | 0.0050 | 0.0009 | 0.0086 | weak |
| 1.456 | V7 (Br p 96%) | C1 (Br p 70% and Sb s 26%) | 0.0143, 0.0778, 0.0976 | 0.0055 | 0.0297 | 0.0373 | weak |
| 1.476 | V4 (Br p 94%) | C2 (Br p 71% and Sb s 26%) | 0.0127, 0.0160, 0.0227 | 0.0049 | 0.0062 | 0.0088 | weak |

At Γ:

| ΔE (eV) | From | To | r² along x, y, z (Å²) | f along x | f along y | f along z | Kind |
| --- | --- | --- | --- | --- | --- | --- | --- |
| 0.831 | V1 (Br p 98%) | C1 (Br p 69% and Sb s 26%) | 0.1153, 0.0867, 0.1056 | 0.0251 | 0.0189 | 0.0230 | weak |
| 0.989 | V2 (Br p 97%) | C1 (Br p 69% and Sb s 26%) | 0.0027, 0.0709, 0.2089 | 0.0007 | 0.0184 | 0.0542 | allowed |
| 1.064 | V3 (Br p 94%) | C1 (Br p 69% and Sb s 26%) | 0.0427, 0.0123, 0.0355 | 0.0119 | 0.0034 | 0.0099 | weak |
| 1.148 | V4 (Br p 96%) | C1 (Br p 69% and Sb s 26%) | 0.0285, 0.0037, 0.0044 | 0.0086 | 0.0011 | 0.0013 | weak |
| 1.191 | V1 (Br p 98%) | C2 (Br p 71% and Sb s 26%) | 0.0023, 0.0670, 0.0200 | 0.0007 | 0.0209 | 0.0063 | weak |
| 1.193 | V5 (Br p 94%) | C1 (Br p 69% and Sb s 26%) | 0.1179, 0.2060, 0.0251 | 0.0369 | 0.0645 | 0.0079 | allowed |
| 1.304 | V6 (Br p 98%) | C1 (Br p 69% and Sb s 26%) | 0.0854, 0.0045, 0.0431 | 0.0292 | 0.0015 | 0.0147 | weak |
| 1.314 | V7 (Br p 92%) | C1 (Br p 69% and Sb s 26%) | 0.2602, 0.0901, 0.0270 | 0.0898 | 0.0311 | 0.0093 | allowed |
| 1.331 | V8 (Br p 98%) | C1 (Br p 69% and Sb s 26%) | 0.0964, 0.0106, 0.0156 | 0.0337 | 0.0037 | 0.0054 | weak |
| 1.349 | V2 (Br p 97%) | C2 (Br p 71% and Sb s 26%) | 0.0153, 0.0634, 0.0002 | 0.0054 | 0.0224 | 0.0001 | weak |
| 1.369 | V9 (Br p 98%) | C1 (Br p 69% and Sb s 26%) | 0.0185, 0.0030, 0.0634 | 0.0067 | 0.0011 | 0.0228 | weak |
| 1.377 | V10 (Br p 97%) | C1 (Br p 69% and Sb s 26%) | 0.0272, 0.2769, 0.0796 | 0.0098 | 0.1001 | 0.0288 | allowed |

The lowest transition, at (0, 0.5, 0), goes from Br p 98% to Br p 68% and Sb s 27%. It is weak, with f = 0.022 along y. The lowest allowed one at the points listed lies 0.153 eV higher, at (0, 0.5, 0).

#### The spectrum

These are rows of VASP's imaginary part, every 0.1 eV and then every 0.5, on the 3×2×2 mesh, from just under the gap, before any shift.

```
  frequency dependent IMAGINARY DIELECTRIC FUNCTION (independent particle, no local field effects) density-density
     E(ev)      X         Y         Z        XY        YZ        ZX
    0.500000    0.000000    0.000000    0.000000    0.000000    0.000000    0.000000
    0.600000    0.000000    0.000000    0.000000    0.000000    0.000000    0.000000
    0.700000    0.000000    0.000000    0.000000    0.000000    0.000000    0.000000
    0.800000    0.001092    0.002180    0.000890   -0.000878   -0.000780    0.000817
    0.900000    0.071180    0.141435    0.056261   -0.055960   -0.049208    0.051048
    1.000000    0.312510    0.789582    0.266855   -0.132895   -0.280148    0.144486
    1.100000    0.140100    1.020128    0.440808    0.060685   -0.534075   -0.056993
    1.200000    0.604267    0.770007    0.347611    0.068717   -0.237029   -0.081617
    1.300000    0.744788    1.393742    0.679224   -0.066731   -0.322001   -0.016084
    1.400000    1.201516    0.807082    0.795660   -0.157749   -0.175819    0.342909
    1.500000    1.325283    1.454906    1.299888   -0.136627   -0.324693    0.663977
    1.600000    1.871152    1.154837    1.596784   -0.052969   -0.272339   -0.326874
    1.700000    2.522619    1.226055    1.609649    0.130619   -0.258364   -0.087815
    1.800000    3.212402    2.122700    1.962471    0.380079   -0.509752   -0.422305
    1.900000    2.668294    1.920782    1.405769    0.151689    0.324161    0.377029
    2.000000    2.405855    1.379616    2.099163    0.121720    0.236127    0.064350
    2.100000    1.877794    1.162719    1.701287   -0.311970    0.096747   -0.125343
    2.200000    2.065226    1.515999    2.086271   -0.336849   -0.034028    0.233618
    2.300000    0.999348    1.163521    1.191835    0.060019    0.143557   -0.214810
    2.400000    1.114497    0.754825    1.030907   -0.023129    0.199348    0.250477
    2.500000    0.674815    0.902225    0.673179   -0.156585   -0.156208    0.181460
    2.600000    0.489182    0.546131    0.367978   -0.065656    0.075377   -0.009597
    2.700000    0.657761    0.898526    1.742037    0.094365    0.642106    0.341622
    2.800000    1.541187    1.104526    0.797525   -0.900869   -0.432355    0.612521
    2.900000    3.738977    2.627410    1.217458   -2.308131   -0.505372    1.233927
    3.000000    1.322208    1.273033    1.759698   -0.539652    0.264512    0.775934
    3.100000    2.016001    1.441502    1.601016   -0.850073    0.037163    0.895879
    3.200000    4.226516    2.352511    1.407860   -2.702651   -0.831544    1.615940
    3.300000    1.508389    1.352449    1.592597   -0.737084    0.206333    0.714628
    3.400000    1.116239    1.090202    1.077610   -0.329206    0.278023    0.284398
    3.500000    1.564812    1.090480    1.193052   -0.712752    0.294846    0.512589
    3.600000    3.320962    2.195487    2.966145   -0.110367    0.184862    0.072330
    3.700000    2.092606    0.962907    0.959848   -0.245553    0.091097   -0.264315
    3.800000    1.670996    1.174712    1.642630   -0.192904    0.278549   -0.108354
    3.900000    2.477764    1.445203    1.283434   -0.976007   -0.263532    0.645344
    4.000000    1.836363    2.240533    1.613553   -0.410914    0.414308    0.224297
    4.100000    3.309239    3.149022    2.259039    0.476092    0.042196    0.615983
    4.200000    2.937951    1.685883    2.792025    0.191535    0.348365    0.984170
    4.300000    2.130452    2.660601    2.015183   -0.163098    0.589379   -0.482907
    4.400000    2.363209    1.942272    2.952416   -0.007937    0.486659   -0.159961
    4.500000    3.460857    3.953998    3.622942   -0.328154    0.054552   -0.851619
    4.600000    1.424090    2.730337    2.525851   -0.275981    0.796742   -0.252302
    4.700000    2.065351    3.136719    3.150993   -0.173010    0.731601   -0.298554
    4.800000    1.954027    2.906576    1.970506   -0.036445    0.129832    0.006956
    4.900000    2.519889    3.248694    2.404229    0.054737    0.428420    0.038963
    5.000000    2.185746    2.118071    1.897676   -0.261385    0.094121   -0.192946
    5.100000    2.123448    3.314499    3.477265   -0.070311    0.482880    0.036745
    5.200000    2.889019    3.245565    3.173312   -0.010488    0.231299   -0.082764
    5.300000    3.390845    4.874170    4.473452   -0.086715   -0.144482    0.273750
    5.400000    4.708991    7.329931    6.227631   -0.363747    0.182312    0.319665
    5.500000   10.774617    9.854292    8.840435    1.955216    1.687361    1.624478
    5.600000    5.826469    3.734588    4.799750    0.086807    0.693366    0.360054
    5.700000    3.753542    4.533901    4.466527   -0.106007    1.238660    0.091698
    5.800000    3.486530    3.479398    3.066300   -0.158833    0.267548   -0.460397
    5.900000    2.964538    3.094716    2.722084   -0.341488    0.652523   -0.704068
    6.000000    2.953020    2.663267    3.826881   -0.193804    0.335484   -0.222961
    6.100000    2.905196    2.834212    3.363826   -0.362253    0.440384   -0.166177
    6.200000    2.585069    2.519759    3.408583    0.043778    0.062349   -0.153891
    6.300000    3.851406    2.339774    3.346440    0.328469    0.683868    0.402799
    6.400000    2.793995    2.279577    3.431537    0.001419   -0.364459   -0.055467
    6.500000    2.618961    3.070437    3.193197   -0.181951   -0.372196   -0.238860
    6.600000    2.533750    3.102830    2.771186    0.132384   -0.622740   -0.103203
    6.700000    3.413310    4.161340    2.810270   -0.044701   -0.404593    0.405848
    6.800000    3.615047    3.501472    2.867261   -0.015504   -0.324932    0.499347
    6.900000    4.292775    4.365704    3.075498   -0.574664   -0.292246    0.471524
    7.000000    3.258354    3.955099    3.357227   -0.086987   -0.153182    0.276320
    7.100000    2.975135    3.499306    3.251721    0.594551    0.989159    0.294878
    7.200000    2.003596    3.410871    3.646395    0.250015    0.804386    0.000102
    7.300000    4.087781    3.503416    2.564457   -1.353742   -0.110486    0.720038
    7.400000    2.315954    3.087258    2.817434   -0.377933    0.562068   -0.209606
    7.500000    2.007424    1.922897    2.235215   -0.093864    0.175877   -0.256520
    7.600000    1.853155    1.603968    2.004464    0.294071   -0.354608   -0.273293
    7.700000    1.948958    1.853376    1.851094    0.165993   -0.136057    0.064750
    7.800000    1.504817    1.133461    1.264792   -0.082328    0.197075   -0.135767
    7.900000    2.296007    2.348045    1.515450    0.681067    0.307814    0.137773
    8.000000    1.561720    1.440364    1.713189    0.025154    0.254204   -0.224008
    8.100000    1.655311    1.770782    2.123644    0.009658    0.326521   -0.036753
    8.200000    1.999659    1.959507    1.912328    0.047473    0.250015   -0.082973
    8.300000    1.842643    1.905716    2.090139    0.160242    0.340244   -0.165850
    8.400000    2.097087    2.518637    2.356206    0.222137    0.348732   -0.106087
    8.500000    2.792096    2.613786    2.587693   -0.085612    0.133264    0.083817
    8.600000    2.822128    3.030795    3.273577    0.313607    0.288077   -0.187695
    8.700000    2.331007    2.699387    3.285414    0.047428   -0.251354   -0.100669
    8.800000    3.161074    3.400761    3.308730    0.126462   -0.221132   -0.166916
    8.900000    3.186061    3.817278    3.348952    0.194870    0.039142   -0.150742
    9.000000    3.457014    4.272347    3.820104   -0.153104   -0.303682    0.089336
    9.100000    3.596220    4.141330    3.336464    0.159882   -0.176104   -0.187813
    9.200000    3.874275    3.913943    3.866909   -0.043982   -0.033564   -0.039171
    9.300000    3.794886    3.900131    4.191712    0.076981   -0.156158   -0.111664
    9.400000    3.969132    4.212494    4.368547   -0.029499    0.140481    0.107763
    9.500000    3.820610    3.976412    3.726409    0.079570   -0.050201    0.093087
    9.600000    3.773895    3.923749    3.451491    0.206587   -0.123492   -0.128440
    9.700000    3.741937    3.835168    3.858993   -0.011184    0.024131   -0.095308
    9.800000    3.433459    3.338656    3.026150   -0.032825    0.170897   -0.067853
    9.900000    3.894536    3.606024    3.473436    0.284073    0.293920    0.181707
   10.000000    3.766118    3.301749    3.333506    0.052457    0.226814    0.294435
   10.100000    3.763720    3.167831    3.445017   -0.012869   -0.018100   -0.095430
   10.200000    3.568814    3.475166    3.488563   -0.129732    0.079502   -0.034977
   10.300000    3.050786    2.979783    3.052139   -0.011632    0.174338    0.239770
   10.400000    3.506465    3.109367    3.245085   -0.268590    0.040178   -0.095075
   10.500000    3.464862    2.973302    3.089341    0.014210   -0.074714   -0.206259
   10.600000    2.962453    2.812837    3.105746   -0.075123   -0.272372    0.103365
   10.700000    3.123305    3.155749    3.072640    0.122464   -0.164574   -0.105012
   11.000000    2.923372    2.921318    3.192136    0.064432   -0.054760    0.154268
   11.500000    2.809871    3.091238    2.891829    0.181229   -0.090676   -0.012006
   12.000000    3.161002    2.946845    2.924390   -0.133251    0.024751   -0.041031
   12.500000    2.706925    2.485564    2.477758    0.057450    0.002997    0.021046
   13.000000    2.249344    2.035100    2.017118    0.060200   -0.014894    0.086999
   13.500000    1.756273    1.851361    1.689887    0.039276   -0.104785   -0.063127
   14.000000    1.689334    1.503002    1.582469   -0.006651    0.064574   -0.074799
   14.500000    1.426325    1.285453    1.327442   -0.053298   -0.085135   -0.103211
   15.000000    1.111410    1.111242    1.227311    0.053076    0.006469    0.062657
   15.500000    1.037011    1.151592    1.058437    0.157812    0.017879   -0.006392
   16.000000    0.969278    0.980353    0.926947    0.024023   -0.007771   -0.003858
   16.500000    0.903142    0.868596    0.883759   -0.013629   -0.020826    0.024802
   17.000000    0.956802    0.868751    0.935992    0.033183   -0.074239   -0.006631
   17.500000    1.191700    1.233876    1.149971   -0.022683   -0.025293   -0.004731
   18.000000    0.944120    1.006861    0.935174    0.008366    0.003270   -0.037011
   18.500000    0.895073    0.907782    0.805414   -0.000851    0.020031    0.018208
   19.000000    0.711266    0.753635    0.732316    0.006735    0.058668    0.008311
   19.500000    0.678419    0.603789    0.698047   -0.022360    0.032169    0.004758
   20.000000    0.609425    0.587283    0.555192   -0.036419   -0.012161   -0.009669
   20.500000    0.553460    0.545701    0.538428    0.024114   -0.027231    0.027234
   21.000000    0.476594    0.484412    0.473245    0.023765   -0.044466    0.012906
   21.500000    0.389576    0.402640    0.397227   -0.007971    0.000605   -0.009451
   22.000000    0.364736    0.321517    0.335134    0.008570   -0.030799    0.009596
   22.500000    0.352402    0.295755    0.291409   -0.006933   -0.008259    0.002155
   23.000000    0.273794    0.231922    0.255129    0.013896   -0.009968   -0.000134
   23.500000    0.261283    0.247638    0.248101   -0.006811   -0.009996   -0.011005
   24.000000    0.224715    0.241048    0.241641    0.006269   -0.004303    0.013858
```

Every transition under 30 eV was moved up by the 0.661 eV that brings the gap to HSE06's, with its dipole kept, and ε₁ was found again. That takes the mean static permittivity from 4.99 to 4.46, with principal values from 4.24 to 4.70.

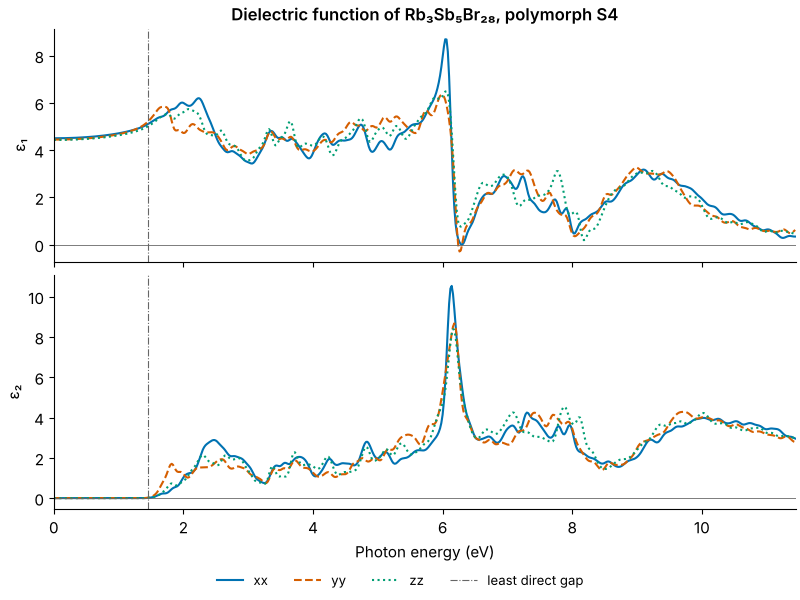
The real (top) and imaginary (bottom) diagonal parts of the dielectric tensor from independent transitions in r²SCAN+rVV10, moved up by 0.66 eV to HSE06's gap, smoothed by 0.05 eV.

The table gives the tensor that results, in the axes above, each value as a mean over 0.02 eV. The complex index is n + ik = √ε, the absorption coefficient is α = 4πk/λ, and the reflectance face on is |(√ε − 1)/(√ε + 1)|². In the table n, k and α are those of the mean of the tensor's diagonal, and R is the mean over its three principal polarisations.

| Energy (eV) | ε₁ xx | ε₁ yy | ε₁ zz | ε₁ xy | ε₁ xz | ε₁ yz | ε₂ xx | ε₂ yy | ε₂ zz | ε₂ xy | ε₂ xz | ε₂ yz | n | k | α (1/µm) | R (%) |
| --- | --- | --- | --- | --- | --- | --- | --- | --- | --- | --- | --- | --- | --- | --- | --- | --- |
| 0.0 | 4.50 | 4.44 | 4.43 | -0.16 | 0.16 | 0.00 | 0.00 | 0.00 | 0.00 | 0.00 | 0.00 | 0.00 | 2.112 | 0.000 | 0.00 | 12.8 |
| 0.5 | 4.55 | 4.49 | 4.47 | -0.17 | 0.16 | -0.01 | 0.00 | 0.00 | 0.00 | 0.00 | 0.00 | 0.00 | 2.122 | 0.000 | 0.00 | 12.9 |
| 0.6 | 4.57 | 4.52 | 4.49 | -0.17 | 0.16 | -0.01 | 0.00 | 0.00 | 0.00 | 0.00 | 0.00 | 0.00 | 2.127 | 0.000 | 0.00 | 13.0 |
| 0.7 | 4.60 | 4.54 | 4.52 | -0.17 | 0.17 | -0.01 | 0.00 | 0.00 | 0.00 | 0.00 | 0.00 | 0.00 | 2.134 | 0.000 | 0.00 | 13.1 |
| 0.8 | 4.63 | 4.58 | 4.55 | -0.17 | 0.17 | -0.02 | 0.00 | 0.00 | 0.00 | 0.00 | 0.00 | 0.00 | 2.141 | 0.000 | 0.00 | 13.2 |
| 0.9 | 4.66 | 4.62 | 4.58 | -0.18 | 0.18 | -0.03 | 0.00 | 0.00 | 0.00 | 0.00 | 0.00 | 0.00 | 2.150 | 0.000 | 0.00 | 13.3 |
| 1.0 | 4.71 | 4.67 | 4.63 | -0.18 | 0.18 | -0.04 | 0.00 | 0.00 | 0.00 | 0.00 | 0.00 | 0.00 | 2.161 | 0.000 | 0.00 | 13.5 |
| 1.1 | 4.76 | 4.74 | 4.68 | -0.19 | 0.19 | -0.05 | 0.00 | 0.00 | 0.00 | 0.00 | 0.00 | 0.00 | 2.174 | 0.000 | 0.00 | 13.7 |
| 1.2 | 4.83 | 4.82 | 4.74 | -0.19 | 0.20 | -0.07 | 0.00 | 0.00 | 0.00 | 0.00 | 0.00 | 0.00 | 2.190 | 0.000 | 0.00 | 13.9 |
| 1.3 | 4.91 | 4.92 | 4.82 | -0.20 | 0.21 | -0.09 | 0.00 | 0.00 | 0.00 | 0.00 | 0.00 | 0.00 | 2.210 | 0.000 | 0.00 | 14.2 |
| 1.4 | 5.02 | 5.07 | 4.92 | -0.22 | 0.22 | -0.13 | 0.00 | 0.00 | 0.00 | 0.00 | 0.00 | 0.00 | 2.237 | 0.000 | 0.00 | 14.6 |
| 1.5 | 5.18 | 5.34 | 5.08 | -0.25 | 0.26 | -0.22 | 0.02 | 0.05 | 0.02 | -0.02 | 0.02 | -0.02 | 2.281 | 0.006 | 0.10 | 15.2 |
| 1.6 | 5.36 | 5.69 | 5.29 | -0.24 | 0.26 | -0.34 | 0.10 | 0.20 | 0.08 | -0.08 | 0.07 | -0.07 | 2.334 | 0.027 | 0.44 | 16.0 |
| 1.7 | 5.36 | 5.69 | 5.44 | -0.09 | 0.13 | -0.41 | 0.30 | 1.06 | 0.38 | -0.13 | 0.09 | -0.43 | 2.348 | 0.123 | 2.12 | 16.4 |
| 1.8 | 5.84 | 6.04 | 5.66 | -0.20 | 0.30 | -0.41 | 0.48 | 2.58 | 1.18 | -0.01 | 0.00 | -1.45 | 2.435 | 0.290 | 5.30 | 18.5 |
| 1.9 | 5.60 | 5.01 | 5.47 | -0.33 | 0.40 | 0.25 | 0.33 | 0.62 | 0.38 | 0.10 | 0.01 | -0.19 | 2.317 | 0.096 | 1.84 | 15.8 |
| 2.0 | 6.07 | 4.50 | 5.42 | -0.33 | 0.55 | 0.37 | 1.25 | 1.32 | 1.02 | -0.18 | 0.07 | -0.30 | 2.323 | 0.258 | 5.22 | 16.3 |
| 2.1 | 5.82 | 5.19 | 5.96 | -0.22 | 0.45 | 0.02 | 1.54 | 1.05 | 1.83 | 0.03 | 1.01 | -0.23 | 2.398 | 0.307 | 6.54 | 17.7 |
| 2.2 | 6.17 | 5.19 | 5.83 | -0.25 | -0.34 | 0.01 | 1.39 | 1.77 | 1.94 | -0.33 | 0.14 | -0.56 | 2.420 | 0.351 | 7.83 | 18.2 |
| 2.3 | 6.16 | 4.99 | 5.19 | -0.04 | 0.31 | 0.47 | 2.77 | 1.70 | 2.78 | -0.07 | 0.17 | -0.15 | 2.388 | 0.505 | 11.78 | 18.5 |
| 2.4 | 5.25 | 4.92 | 4.87 | -0.21 | 0.05 | 0.60 | 2.77 | 1.59 | 1.58 | 0.42 | 0.20 | 0.01 | 2.281 | 0.434 | 10.55 | 16.8 |
| 2.5 | 4.65 | 4.92 | 4.61 | -0.50 | 0.53 | 0.67 | 3.11 | 1.87 | 1.79 | -0.02 | -0.02 | 0.23 | 2.232 | 0.506 | 12.82 | 16.6 |
| 2.6 | 4.33 | 4.90 | 5.57 | -0.63 | 0.44 | -0.26 | 2.35 | 1.89 | 1.89 | 0.03 | 0.42 | 0.09 | 2.267 | 0.451 | 11.88 | 16.6 |
| 2.7 | 3.84 | 4.06 | 4.26 | -0.69 | 0.12 | 0.28 | 2.00 | 1.16 | 1.90 | -0.21 | -0.01 | 0.12 | 2.055 | 0.410 | 11.23 | 13.4 |
| 2.8 | 3.50 | 4.37 | 4.11 | -0.22 | 0.49 | 0.14 | 2.04 | 1.53 | 2.05 | -0.17 | 0.35 | -0.01 | 2.049 | 0.458 | 12.99 | 13.8 |
| 2.9 | 3.69 | 4.05 | 3.47 | -0.14 | 0.05 | 0.49 | 1.66 | 0.97 | 1.97 | 0.03 | -0.23 | 0.45 | 1.972 | 0.388 | 11.42 | 12.2 |
| 3.0 | 3.82 | 3.52 | 3.57 | -0.40 | 0.48 | 0.02 | 1.39 | 1.35 | 1.48 | 0.10 | 0.30 | 0.12 | 1.941 | 0.362 | 11.00 | 11.5 |
| 3.1 | 3.48 | 3.85 | 3.67 | -0.39 | 0.31 | 0.25 | 0.91 | 1.83 | 0.76 | -0.31 | 0.21 | 0.05 | 1.939 | 0.301 | 9.44 | 11.2 |
| 3.2 | 4.02 | 4.11 | 4.22 | -0.54 | 0.30 | 0.48 | 0.75 | 0.93 | 0.91 | -0.10 | 0.04 | 0.22 | 2.040 | 0.212 | 6.88 | 12.0 |
| 3.3 | 4.77 | 4.68 | 4.91 | -0.89 | 0.65 | 0.25 | 0.47 | 0.31 | 0.36 | -0.01 | -0.02 | 0.00 | 2.189 | 0.086 | 2.89 | 13.8 |
| 3.4 | 4.73 | 4.46 | 2.85 | -1.38 | 0.47 | -1.05 | 1.34 | 0.96 | 0.67 | -0.71 | 0.37 | -0.22 | 2.018 | 0.245 | 8.44 | 11.3 |
| 3.5 | 4.41 | 4.76 | 5.05 | -0.30 | 0.34 | 0.66 | 0.68 | 0.81 | 1.28 | 0.04 | 0.43 | 0.50 | 2.187 | 0.211 | 7.48 | 14.2 |
| 3.6 | 4.02 | 4.22 | 4.68 | -0.06 | 0.24 | 0.24 | 1.50 | 1.10 | 0.73 | -0.90 | 0.60 | -0.28 | 2.092 | 0.265 | 9.67 | 13.6 |
| 3.7 | 4.69 | 4.83 | 5.07 | -0.36 | 0.39 | 0.37 | 3.07 | 2.59 | 3.18 | -1.78 | 1.99 | 0.08 | 2.296 | 0.642 | 24.08 | 19.0 |
| 3.8 | 4.00 | 3.87 | 4.25 | 0.19 | -0.29 | 0.45 | 3.27 | 2.52 | 2.29 | -2.04 | 1.57 | -0.48 | 2.109 | 0.639 | 24.60 | 17.6 |
| 3.9 | 3.92 | 4.17 | 4.02 | 0.32 | -0.42 | 0.21 | 1.76 | 1.50 | 1.71 | -0.92 | 0.80 | 0.23 | 2.048 | 0.404 | 15.96 | 14.2 |
| 4.0 | 4.01 | 3.94 | 4.02 | 0.64 | -0.44 | 0.18 | 0.82 | 1.43 | 1.96 | -0.30 | 0.45 | 0.83 | 2.027 | 0.345 | 14.00 | 13.2 |
| 4.1 | 4.55 | 4.23 | 4.58 | 0.40 | -0.32 | 0.18 | 0.92 | 0.81 | 1.36 | -0.16 | 0.39 | 0.44 | 2.124 | 0.243 | 10.09 | 13.6 |
| 4.2 | 4.93 | 4.47 | 4.64 | 0.90 | -0.97 | -0.20 | 1.04 | 1.10 | 2.15 | 0.16 | 0.49 | 0.71 | 2.188 | 0.327 | 13.92 | 15.1 |
| 4.3 | 4.07 | 4.18 | 3.58 | -0.04 | -0.38 | -0.10 | 1.99 | 1.09 | 1.57 | -0.58 | 0.29 | 0.08 | 2.023 | 0.383 | 16.69 | 13.1 |
| 4.4 | 4.15 | 4.69 | 4.36 | 0.25 | -0.26 | 0.12 | 1.71 | 1.41 | 1.14 | -0.29 | 0.08 | 0.02 | 2.125 | 0.334 | 14.91 | 14.0 |
| 4.5 | 4.24 | 4.82 | 4.42 | 0.07 | 0.04 | 0.10 | 1.36 | 1.04 | 1.31 | -0.06 | -0.01 | 0.30 | 2.139 | 0.289 | 13.18 | 13.9 |
| 4.6 | 4.10 | 5.39 | 4.81 | 0.61 | -0.39 | 0.26 | 1.62 | 1.76 | 1.74 | -0.36 | 0.51 | 0.07 | 2.217 | 0.386 | 17.99 | 15.8 |
| 4.7 | 4.88 | 5.33 | 5.52 | 0.53 | -0.11 | 0.17 | 1.17 | 1.01 | 1.03 | -0.17 | 0.32 | -0.01 | 2.302 | 0.233 | 11.08 | 16.0 |
| 4.8 | 5.18 | 4.41 | 4.89 | 0.23 | 0.01 | 0.17 | 2.84 | 1.56 | 2.55 | 0.28 | 0.33 | 0.46 | 2.256 | 0.513 | 24.97 | 16.9 |
| 4.9 | 3.67 | 5.16 | 4.27 | -0.05 | -1.07 | 0.18 | 2.36 | 1.70 | 1.13 | -0.23 | -0.01 | -0.13 | 2.129 | 0.406 | 20.17 | 14.6 |
| 5.0 | 4.17 | 4.62 | 4.63 | 0.21 | -0.47 | -0.24 | 1.70 | 1.85 | 1.96 | -0.27 | 0.26 | 0.16 | 2.157 | 0.426 | 21.57 | 15.1 |
| 5.1 | 4.19 | 5.59 | 5.05 | -0.06 | -0.46 | -0.03 | 2.26 | 2.03 | 2.18 | 0.09 | -0.45 | -0.23 | 2.273 | 0.474 | 24.52 | 16.8 |
| 5.2 | 3.53 | 4.70 | 4.01 | 0.33 | -0.14 | 0.22 | 1.57 | 1.90 | 1.70 | -0.15 | -0.24 | 0.24 | 2.063 | 0.417 | 22.00 | 13.6 |
| 5.3 | 4.75 | 5.61 | 5.03 | 0.32 | -0.14 | 0.39 | 1.63 | 2.60 | 2.19 | -0.09 | -0.27 | 0.65 | 2.313 | 0.463 | 24.85 | 17.3 |
| 5.4 | 4.74 | 5.04 | 4.49 | 0.31 | -0.27 | -0.25 | 1.85 | 2.78 | 2.68 | 0.05 | -0.49 | 0.51 | 2.247 | 0.542 | 29.67 | 17.2 |
| 5.5 | 4.99 | 4.48 | 4.62 | -0.09 | -0.04 | -0.07 | 2.03 | 3.14 | 2.04 | -0.02 | -0.09 | -0.05 | 2.233 | 0.538 | 30.01 | 17.0 |
| 5.6 | 4.94 | 4.43 | 4.88 | 0.06 | -0.10 | -0.39 | 2.44 | 2.91 | 2.14 | -0.26 | -0.33 | 0.39 | 2.249 | 0.555 | 31.49 | 17.4 |
| 5.7 | 5.04 | 5.65 | 5.25 | 0.28 | 0.16 | -0.16 | 2.19 | 2.31 | 2.83 | -0.29 | -0.21 | -0.21 | 2.363 | 0.518 | 29.91 | 18.4 |
| 5.8 | 5.82 | 5.43 | 5.87 | 0.09 | -0.05 | 0.10 | 2.81 | 4.18 | 2.70 | -0.02 | -0.20 | -0.14 | 2.477 | 0.652 | 38.33 | 21.0 |
| 5.9 | 6.19 | 5.71 | 6.20 | -0.01 | 0.06 | -0.06 | 2.81 | 3.38 | 4.04 | -0.13 | 0.01 | 0.09 | 2.545 | 0.670 | 40.05 | 21.8 |
| 6.0 | 7.20 | 6.06 | 5.83 | -0.01 | -0.30 | -0.23 | 3.82 | 5.40 | 4.81 | -0.26 | 0.02 | 0.41 | 2.671 | 0.876 | 53.26 | 25.2 |
| 6.1 | 13.10 | 4.82 | 7.18 | 0.79 | -0.52 | 1.27 | 12.76 | 8.13 | 7.92 | -1.36 | -0.43 | 0.03 | 3.249 | 1.478 | 91.40 | 35.6 |
| 6.2 | 0.25 | 2.45 | 0.31 | -0.27 | -0.83 | -2.69 | 8.43 | 11.67 | 8.22 | 1.16 | -0.54 | -1.64 | 2.291 | 2.060 | 129.46 | 40.5 |
| 6.3 | -1.26 | -0.03 | 0.84 | -0.04 | -0.45 | 0.18 | 5.35 | 3.88 | 5.30 | -0.44 | -0.43 | 0.74 | 1.533 | 1.581 | 100.93 | 31.5 |
| 6.4 | 0.82 | 0.64 | 0.86 | 0.00 | -0.51 | -0.53 | 4.26 | 4.00 | 3.83 | -0.51 | -0.27 | 0.58 | 1.562 | 1.290 | 83.70 | 24.2 |
| 6.5 | 1.22 | 1.46 | 1.89 | -0.01 | -0.17 | -0.22 | 2.81 | 2.47 | 3.04 | -0.32 | -0.38 | 0.21 | 1.531 | 0.906 | 59.68 | 15.2 |
| 6.6 | 1.92 | 1.66 | 2.87 | 0.16 | 0.37 | -0.36 | 2.90 | 2.61 | 3.05 | -0.32 | -0.87 | 0.38 | 1.691 | 0.843 | 56.40 | 15.3 |
| 6.7 | 2.20 | 2.55 | 2.33 | 0.03 | 0.31 | -0.26 | 3.18 | 2.76 | 3.20 | -0.36 | -0.19 | 0.52 | 1.762 | 0.863 | 58.63 | 16.0 |
| 6.8 | 2.03 | 2.21 | 2.44 | 0.61 | 0.44 | -0.72 | 2.71 | 2.34 | 3.01 | -0.40 | -0.34 | 0.11 | 1.690 | 0.795 | 54.77 | 15.1 |
| 6.9 | 2.68 | 2.46 | 3.02 | 0.45 | 0.59 | -0.54 | 2.68 | 2.73 | 3.31 | 0.16 | 0.11 | 0.12 | 1.830 | 0.794 | 55.55 | 15.6 |
| 7.0 | 2.72 | 2.54 | 3.10 | 0.04 | 0.18 | -0.83 | 3.39 | 2.64 | 3.61 | -0.26 | 0.14 | 0.06 | 1.876 | 0.856 | 60.76 | 16.8 |
| 7.1 | 2.42 | 3.57 | 2.75 | 0.28 | 0.35 | -0.75 | 4.35 | 2.84 | 5.06 | -0.09 | 0.41 | -0.24 | 1.991 | 1.025 | 73.77 | 20.6 |
| 7.2 | 2.86 | 2.86 | 1.60 | 0.44 | 0.47 | -0.39 | 3.09 | 3.80 | 3.45 | -0.17 | 0.13 | -0.48 | 1.826 | 0.944 | 68.90 | 18.3 |
| 7.3 | 1.50 | 3.25 | 2.01 | -0.10 | 0.46 | -0.22 | 5.22 | 3.21 | 3.20 | 0.05 | 0.71 | -0.92 | 1.835 | 1.056 | 78.11 | 19.6 |
| 7.4 | 1.88 | 2.49 | 2.00 | 0.03 | 0.15 | 0.18 | 3.93 | 4.34 | 2.75 | -0.16 | 0.47 | -0.31 | 1.784 | 1.029 | 77.18 | 18.8 |
| 7.5 | 1.01 | 1.55 | 2.13 | 0.30 | 0.18 | 0.26 | 3.30 | 4.43 | 3.31 | -0.17 | 0.49 | -1.04 | 1.668 | 1.103 | 83.86 | 19.8 |
| 7.6 | 1.31 | 1.85 | 2.11 | 0.43 | -0.46 | 0.52 | 3.56 | 3.42 | 3.17 | 0.13 | 0.17 | 0.21 | 1.669 | 1.014 | 78.10 | 18.7 |
| 7.7 | 1.69 | 1.63 | 2.36 | 0.61 | -0.05 | 0.90 | 2.51 | 5.44 | 2.18 | 0.59 | 0.15 | 0.27 | 1.698 | 0.994 | 77.59 | 17.5 |
| 7.8 | 1.01 | 1.20 | 3.20 | -0.49 | -0.34 | 0.54 | 5.58 | 4.97 | 4.88 | 0.31 | 1.59 | 0.52 | 1.905 | 1.351 | 106.77 | 25.9 |
| 7.9 | 1.78 | 1.76 | 1.39 | -0.72 | 0.01 | -0.27 | 3.59 | 3.52 | 6.46 | 0.16 | -0.42 | 0.18 | 1.796 | 1.259 | 100.84 | 23.4 |
| 8.0 | -1.20 | -0.43 | 1.63 | 1.50 | -1.17 | 0.60 | 2.72 | 3.12 | 5.63 | -0.44 | 0.10 | 0.34 | 1.384 | 1.383 | 112.10 | 30.9 |
| 8.1 | 1.07 | 0.73 | 3.16 | 0.41 | -0.64 | 0.54 | 2.31 | 2.34 | 4.61 | -0.18 | -0.27 | 1.29 | 1.605 | 0.961 | 78.92 | 17.5 |
| 8.2 | 0.82 | 0.58 | 0.55 | 0.79 | -0.40 | -1.02 | 2.07 | 1.76 | 2.46 | 0.28 | -0.17 | 0.07 | 1.192 | 0.879 | 73.04 | 18.0 |
| 8.3 | 1.44 | 1.44 | 1.16 | 0.41 | -0.08 | -0.41 | 2.17 | 2.04 | 2.91 | 0.62 | -0.65 | -0.74 | 1.427 | 0.831 | 69.93 | 12.9 |
| 8.4 | 1.39 | 1.27 | 0.99 | 0.02 | -0.16 | 0.39 | 1.69 | 1.32 | 1.40 | 0.11 | 0.08 | 0.29 | 1.251 | 0.589 | 50.11 | 7.9 |
| 8.5 | 1.91 | 2.26 | 1.63 | 0.39 | 0.01 | -0.01 | 1.64 | 1.26 | 1.46 | 0.06 | 0.00 | 0.16 | 1.475 | 0.492 | 42.42 | 7.5 |
| 8.6 | 1.71 | 1.88 | 2.15 | -0.08 | -0.22 | -0.04 | 1.60 | 1.61 | 1.58 | 0.18 | -0.20 | 0.21 | 1.485 | 0.537 | 46.83 | 8.2 |
| 8.7 | 2.05 | 2.31 | 2.34 | 0.11 | 0.03 | -0.06 | 1.44 | 1.56 | 1.77 | -0.03 | 0.03 | 0.15 | 1.577 | 0.504 | 44.48 | 8.5 |
| 8.8 | 2.69 | 2.77 | 2.47 | 0.19 | -0.10 | -0.08 | 1.64 | 1.43 | 1.90 | 0.20 | 0.00 | 0.25 | 1.698 | 0.488 | 43.54 | 9.7 |
| 8.9 | 2.61 | 2.99 | 2.89 | 0.15 | -0.08 | -0.27 | 1.81 | 1.86 | 1.84 | -0.02 | -0.10 | 0.23 | 1.762 | 0.522 | 47.05 | 10.9 |
| 9.0 | 3.00 | 3.53 | 3.20 | 0.22 | 0.02 | -0.25 | 2.05 | 2.59 | 2.30 | 0.29 | -0.09 | 0.34 | 1.901 | 0.608 | 55.50 | 13.4 |
| 9.1 | 3.29 | 3.16 | 3.16 | 0.05 | -0.01 | -0.33 | 2.34 | 2.69 | 2.78 | 0.10 | 0.05 | 0.41 | 1.914 | 0.680 | 62.69 | 14.7 |
| 9.2 | 2.97 | 3.20 | 3.24 | 0.23 | -0.22 | -0.33 | 3.02 | 2.89 | 2.63 | 0.26 | -0.07 | -0.08 | 1.920 | 0.742 | 69.14 | 15.4 |
| 9.3 | 2.64 | 3.12 | 3.03 | -0.29 | -0.14 | -0.31 | 2.53 | 3.03 | 3.48 | 0.06 | -0.31 | 0.21 | 1.888 | 0.798 | 75.21 | 15.9 |
| 9.4 | 3.03 | 3.02 | 2.42 | -0.03 | -0.06 | -0.39 | 3.17 | 3.02 | 3.81 | -0.10 | -0.05 | -0.09 | 1.896 | 0.879 | 83.77 | 17.3 |
| 9.5 | 2.71 | 3.11 | 2.67 | 0.06 | 0.08 | -0.10 | 3.31 | 3.63 | 3.57 | -0.06 | 0.09 | -0.12 | 1.915 | 0.915 | 88.09 | 17.9 |
| 9.6 | 2.69 | 2.81 | 2.11 | -0.03 | 0.03 | -0.24 | 3.80 | 4.14 | 3.70 | 0.17 | -0.01 | 0.07 | 1.894 | 1.024 | 99.65 | 19.7 |
| 9.7 | 2.57 | 2.32 | 2.01 | 0.19 | -0.12 | -0.25 | 3.46 | 4.34 | 4.15 | 0.21 | 0.01 | -0.16 | 1.858 | 1.072 | 105.40 | 20.3 |
| 9.8 | 2.30 | 1.70 | 2.24 | -0.09 | 0.12 | -0.16 | 3.69 | 4.38 | 3.66 | 0.18 | -0.23 | -0.13 | 1.804 | 1.084 | 107.65 | 20.2 |
| 9.9 | 2.11 | 1.60 | 2.13 | 0.10 | 0.06 | -0.12 | 4.05 | 3.95 | 3.61 | 0.15 | -0.09 | -0.25 | 1.772 | 1.092 | 109.58 | 20.2 |
| 10.0 | 2.02 | 1.57 | 1.59 | -0.05 | 0.15 | 0.14 | 4.09 | 4.14 | 4.35 | 0.04 | 0.03 | -0.16 | 1.769 | 1.185 | 120.12 | 22.1 |
| 10.1 | 1.61 | 1.46 | 0.99 | 0.08 | 0.13 | -0.03 | 3.91 | 3.93 | 4.12 | 0.16 | 0.26 | 0.12 | 1.668 | 1.194 | 122.28 | 21.9 |
| 10.2 | 1.77 | 1.26 | 1.18 | 0.08 | -0.18 | -0.05 | 3.83 | 3.65 | 3.66 | 0.02 | -0.11 | -0.16 | 1.639 | 1.133 | 117.11 | 20.6 |
| 10.3 | 1.08 | 0.89 | 0.95 | -0.15 | -0.09 | 0.14 | 3.93 | 3.91 | 3.58 | 0.03 | -0.15 | -0.05 | 1.565 | 1.216 | 126.99 | 22.3 |
| 10.4 | 1.30 | 0.92 | 0.62 | -0.07 | 0.01 | 0.10 | 3.76 | 3.44 | 3.58 | -0.13 | 0.22 | 0.11 | 1.527 | 1.177 | 124.09 | 21.5 |
| 10.5 | 1.18 | 1.02 | 0.99 | 0.12 | 0.05 | 0.05 | 3.84 | 3.62 | 3.57 | 0.19 | -0.02 | 0.19 | 1.564 | 1.176 | 125.15 | 21.4 |
| 10.6 | 0.68 | 0.65 | 0.82 | -0.12 | 0.04 | -0.17 | 3.64 | 3.45 | 3.38 | 0.00 | 0.09 | 0.14 | 1.463 | 1.193 | 128.21 | 21.9 |
| 10.7 | 0.98 | 0.70 | 1.12 | -0.08 | -0.07 | -0.31 | 3.73 | 3.59 | 3.39 | 0.14 | 0.15 | 0.14 | 1.521 | 1.174 | 127.32 | 21.4 |
| 10.8 | 0.63 | 0.79 | 0.74 | -0.04 | -0.04 | -0.19 | 3.59 | 3.14 | 3.47 | 0.03 | 0.07 | -0.08 | 1.448 | 1.174 | 128.48 | 21.4 |
| 10.9 | 0.67 | 0.84 | 0.74 | -0.01 | 0.07 | -0.11 | 3.72 | 3.18 | 3.58 | 0.03 | 0.22 | 0.08 | 1.470 | 1.188 | 131.29 | 21.7 |
| 11.0 | 0.64 | 0.54 | 0.46 | -0.17 | -0.18 | -0.32 | 3.28 | 3.16 | 3.08 | -0.16 | 0.26 | -0.02 | 1.373 | 1.156 | 128.93 | 21.3 |
| 11.1 | 0.43 | 0.51 | 0.33 | 0.16 | -0.14 | -0.25 | 3.33 | 3.05 | 3.23 | -0.09 | -0.12 | -0.05 | 1.352 | 1.184 | 133.24 | 22.1 |
| 11.2 | 0.26 | 0.52 | 0.56 | -0.06 | 0.10 | -0.35 | 3.61 | 3.03 | 2.97 | -0.13 | -0.19 | -0.04 | 1.357 | 1.181 | 134.05 | 22.0 |
| 11.3 | 0.35 | 0.78 | 0.50 | 0.09 | 0.09 | -0.10 | 3.24 | 3.53 | 3.22 | -0.03 | 0.11 | -0.30 | 1.399 | 1.189 | 136.20 | 22.0 |
| 11.4 | 0.16 | 0.37 | 0.35 | 0.01 | -0.03 | -0.17 | 3.08 | 2.68 | 3.18 | -0.16 | 0.01 | -0.13 | 1.282 | 1.163 | 134.39 | 21.8 |
| 11.5 | 0.26 | 0.65 | 0.66 | 0.08 | 0.07 | -0.10 | 2.90 | 2.92 | 2.98 | 0.11 | 0.08 | -0.25 | 1.323 | 1.108 | 129.16 | 20.2 |
| 12.0 | 0.54 | 0.22 | 0.34 | 0.23 | -0.07 | -0.05 | 2.75 | 2.88 | 3.08 | 0.01 | 0.01 | 0.04 | 1.283 | 1.132 | 137.64 | 21.1 |
| 12.5 | 0.24 | 0.21 | 0.20 | 0.16 | -0.16 | -0.14 | 2.87 | 2.96 | 2.99 | 0.06 | -0.01 | -0.12 | 1.258 | 1.168 | 148.03 | 22.3 |
| 13.0 | -0.08 | 0.05 | -0.47 | 0.11 | -0.06 | -0.18 | 2.47 | 2.66 | 2.76 | 0.21 | 0.07 | -0.15 | 1.111 | 1.183 | 155.94 | 24.3 |
| 13.5 | -0.31 | -0.45 | -0.41 | 0.05 | 0.09 | 0.00 | 2.36 | 2.52 | 2.41 | 0.01 | 0.02 | -0.07 | 1.017 | 1.194 | 163.41 | 26.0 |
| 14.0 | -0.44 | -0.40 | -0.41 | 0.12 | 0.02 | 0.07 | 2.10 | 1.93 | 1.77 | 0.03 | -0.02 | 0.01 | 0.884 | 1.093 | 155.07 | 25.5 |
| 14.5 | -0.41 | -0.57 | -0.42 | 0.03 | 0.00 | 0.04 | 1.67 | 1.63 | 1.53 | -0.06 | 0.10 | 0.06 | 0.778 | 1.035 | 152.07 | 26.5 |
| 15.0 | -0.40 | -0.37 | -0.32 | 0.03 | -0.01 | -0.02 | 1.46 | 1.43 | 1.38 | 0.03 | -0.05 | 0.01 | 0.744 | 0.958 | 145.62 | 24.8 |
| 15.5 | -0.30 | -0.25 | -0.23 | 0.00 | -0.03 | 0.01 | 1.23 | 1.16 | 1.19 | 0.02 | -0.03 | -0.02 | 0.693 | 0.862 | 135.36 | 23.2 |
| 16.0 | -0.09 | -0.10 | -0.11 | 0.07 | -0.03 | -0.05 | 1.09 | 0.97 | 1.04 | 0.00 | -0.04 | 0.01 | 0.685 | 0.754 | 122.33 | 19.6 |
| 16.5 | -0.11 | -0.05 | -0.16 | 0.06 | 0.02 | -0.05 | 1.03 | 1.03 | 0.99 | 0.02 | -0.05 | 0.00 | 0.675 | 0.752 | 125.73 | 20.0 |
| 17.0 | 0.09 | 0.00 | 0.02 | -0.02 | 0.03 | 0.03 | 0.94 | 0.96 | 1.04 | 0.04 | -0.05 | -0.03 | 0.713 | 0.686 | 118.25 | 16.2 |
| 17.5 | 0.12 | 0.17 | 0.09 | 0.03 | 0.01 | 0.09 | 0.90 | 0.93 | 0.93 | 0.05 | -0.08 | 0.02 | 0.727 | 0.631 | 111.98 | 14.2 |
| 18.0 | 0.10 | 0.35 | 0.30 | -0.05 | -0.01 | 0.08 | 0.95 | 1.05 | 0.94 | 0.06 | -0.02 | -0.04 | 0.795 | 0.617 | 112.60 | 11.9 |
| 18.5 | -0.05 | 0.08 | -0.05 | -0.09 | 0.00 | 0.02 | 0.94 | 1.00 | 1.02 | 0.05 | -0.04 | -0.01 | 0.700 | 0.705 | 132.11 | 17.3 |
| 19.0 | -0.07 | -0.05 | 0.13 | -0.02 | 0.11 | 0.18 | 0.78 | 0.87 | 0.94 | 0.01 | -0.07 | 0.02 | 0.657 | 0.655 | 126.20 | 17.7 |
| 19.5 | -0.02 | -0.07 | -0.05 | 0.00 | -0.01 | -0.01 | 0.75 | 0.73 | 0.76 | -0.01 | -0.03 | 0.01 | 0.593 | 0.629 | 124.32 | 19.2 |
| 20.0 | -0.05 | -0.05 | 0.01 | 0.00 | -0.01 | -0.05 | 0.62 | 0.67 | 0.67 | -0.01 | 0.01 | -0.03 | 0.560 | 0.584 | 118.29 | 19.4 |
| 20.5 | 0.09 | 0.04 | 0.01 | 0.04 | 0.00 | 0.00 | 0.57 | 0.56 | 0.54 | -0.02 | 0.02 | 0.01 | 0.552 | 0.505 | 105.00 | 17.2 |
| 21.0 | 0.08 | 0.02 | 0.00 | -0.01 | 0.03 | -0.04 | 0.54 | 0.51 | 0.54 | 0.01 | -0.03 | 0.02 | 0.532 | 0.501 | 106.58 | 18.1 |
| 21.5 | 0.06 | 0.08 | 0.07 | 0.00 | 0.04 | -0.02 | 0.57 | 0.53 | 0.49 | -0.01 | 0.02 | -0.07 | 0.551 | 0.482 | 105.10 | 16.7 |
| 22.0 | 0.10 | 0.11 | 0.11 | -0.02 | 0.00 | 0.00 | 0.43 | 0.43 | 0.43 | 0.01 | -0.01 | -0.01 | 0.527 | 0.409 | 91.31 | 15.7 |
| 22.5 | 0.16 | 0.13 | 0.16 | 0.01 | 0.01 | 0.00 | 0.37 | 0.35 | 0.35 | 0.01 | 0.01 | 0.00 | 0.520 | 0.343 | 78.24 | 14.4 |
| 23.0 | 0.18 | 0.16 | 0.19 | -0.02 | 0.01 | 0.01 | 0.31 | 0.33 | 0.29 | 0.00 | -0.02 | -0.01 | 0.517 | 0.300 | 69.91 | 13.5 |
| 23.5 | 0.21 | 0.21 | 0.24 | 0.00 | 0.00 | 0.00 | 0.30 | 0.29 | 0.29 | 0.00 | 0.00 | -0.02 | 0.542 | 0.269 | 64.15 | 11.5 |
| 24.0 | 0.22 | 0.24 | 0.25 | 0.00 | 0.00 | 0.02 | 0.25 | 0.26 | 0.26 | 0.00 | 0.00 | -0.01 | 0.543 | 0.234 | 56.98 | 10.9 |
| 24.5 | 0.28 | 0.28 | 0.29 | 0.00 | 0.01 | 0.02 | 0.25 | 0.25 | 0.23 | 0.00 | 0.01 | -0.01 | 0.574 | 0.213 | 52.93 | 9.0 |
| 25.0 | 0.27 | 0.29 | 0.30 | 0.00 | 0.00 | 0.01 | 0.22 | 0.22 | 0.21 | 0.01 | 0.01 | 0.00 | 0.566 | 0.191 | 48.48 | 9.1 |

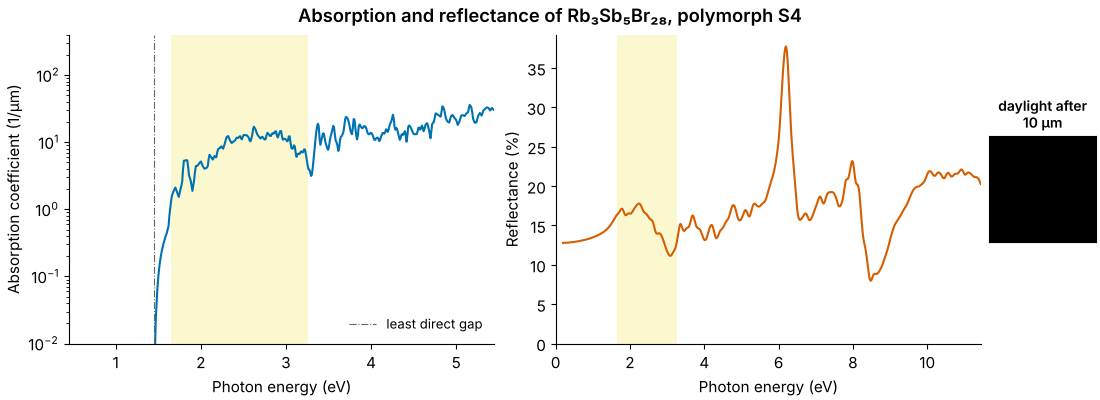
The absorption coefficient of the mean permittivity (left), and the reflectance face on as a mean over polarisations, smoothed by 0.05 eV (middle), moved up by 0.66 eV to HSE06's gap. Yellow marks the visible range. The square is the colour of daylight after 10 µm of the crystal, with no loss to reflection.

Daylight that has passed 10 µm of the crystal has the CIELAB coordinates L* 0, a* 0, b* 0, which is black. With no shift it has L* 0, a* 0, b* 0, which is black. Daylight and the eye are the CIE's standards, D65 and the observer of 1931.

These are the most prominent peaks of the mean ε₂ between bands below 11 eV, after smoothing by 0.1 eV. The shares are those of the transitions within 0.25 eV of each, by the shells on which they start and end.

| Energy (eV) | ε₂ | Largest shares |
| --- | --- | --- |
| 2.52 | 2.08 | Br p → Br p 68% and Br p → Sb s 25% |
| 3.76 | 1.81 | Br p → Br p 82% |
| 6.16 | 7.45 | Br p → Br p 42%, Br p → Sb p 25% and Br p → Sb s 9% |
| 7.86 | 3.70 | Br p → Sb p 35% and Br p → Br p 34% |
| 10.00 | 3.99 | Br p → Br d 27%, Br p → Rb d 26% and Br p → Br p 19% |

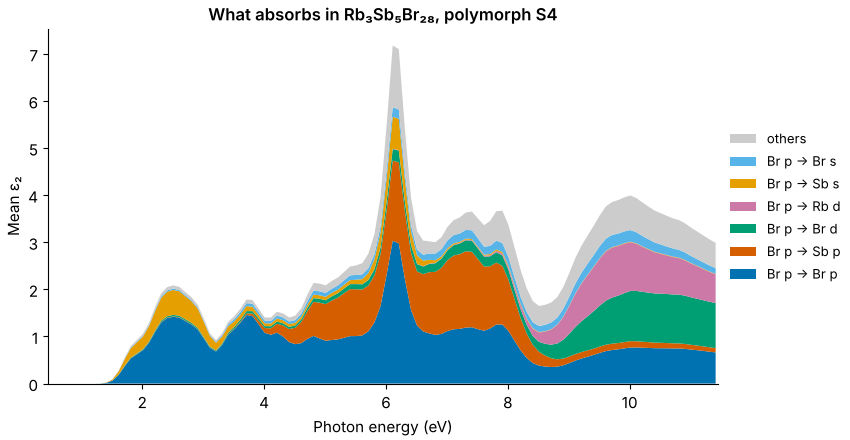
The mean ε₂, moved up by 0.66 eV to HSE06's gap, smoothed by 0.1 eV and split by the shells on which its transitions start and end. The shares are those at the coarser mesh's points, by the states' weights in the atoms' spheres.

#### Energy loss and films

A fast electron loses energy in proportion to −Im(1/ε), which peaks at a plasmon, where ε₁ passes through zero. A peak at which ε₁ stays far from zero comes from transitions between bands, and the main plasmon can lie above the range shown. Local fields, which are left out, move such peaks, and transitions above 30 eV count here only by their static part.

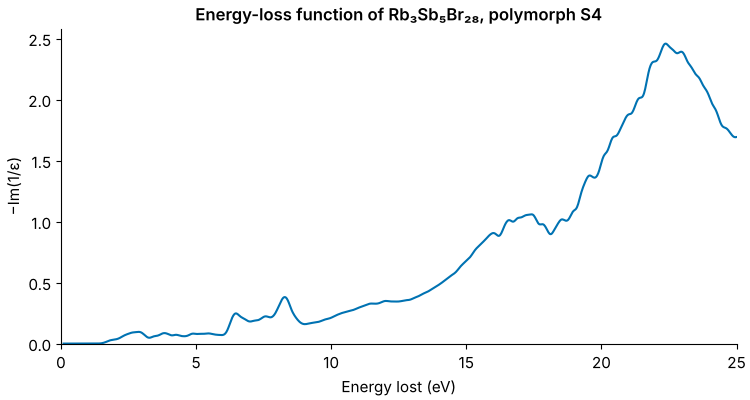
The loss function of the mean permittivity, as fast electrons would see it at small angles, moved up by 0.66 eV to HSE06's gap, smoothed by 0.1 eV.

| Peak (eV) | −Im(1/ε) | ε₁ there | ε₂ there |
| --- | --- | --- | --- |
| 22.38 | 2.46 | 0.13 | 0.37 |

A free-standing film of thickness d passes the share |(1 − r²) e^(iδ) / (1 − r² e^(2iδ))|² of the light, with r = (√ε − 1)/(√ε + 1) and δ = 2π √ε d/λ. The table gives it in %, for the mean permittivity.

| Wavelength (nm) | 50 nm | 200 nm | 1000 nm |
| --- | --- | --- | --- |
| 193 | 2.3 | 0.0 | 0.0 |
| 248 | 28.1 | 1.0 | 0.0 |
| 355 | 45.2 | 14.8 | 0.0 |
| 405 | 48.1 | 16.3 | 0.0 |
| 486 | 35.0 | 6.6 | 0.0 |
| 589 | 40.1 | 18.2 | 0.1 |
| 656 | 53.1 | 38.6 | 7.6 |
| 1064 | 78.8 | 82.5 | 92.7 |
| 1550 | 89.0 | 59.5 | 75.6 |
| 2500 | 95.5 | 65.7 | 68.9 |

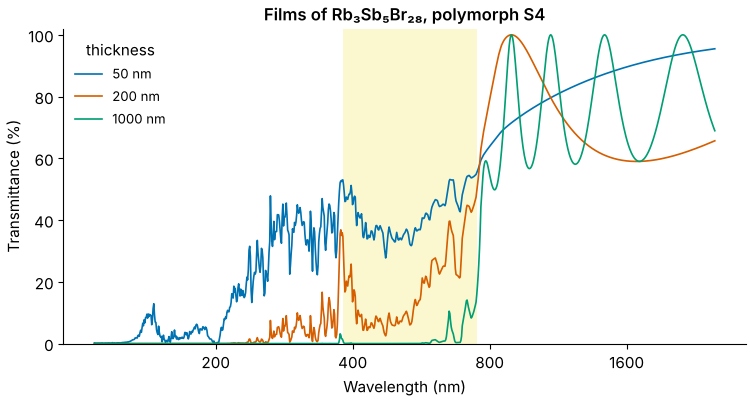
The transmittance of free-standing films of fine grains, with their interference fringes, moved up by 0.66 eV to HSE06's gap. Yellow marks the visible range.

#### Refractive index

Under the gap the principal indices are the roots of the tensor's eigenvalues, and the birefringence is the greatest less the least. The lattice's part, which lowers the index in the infrared, is left out.

| Wavelength (nm) | Least | Middle | Greatest | Mean | Birefringence |
| --- | --- | --- | --- | --- | --- |
| 1064 | 2.129 | 2.167 | 2.254 | 2.183 | 0.125 |
| 1550 | 2.088 | 2.131 | 2.202 | 2.141 | 0.115 |
| 2500 | 2.069 | 2.116 | 2.180 | 2.122 | 0.111 |
| 5000 | 2.062 | 2.109 | 2.171 | 2.114 | 0.109 |

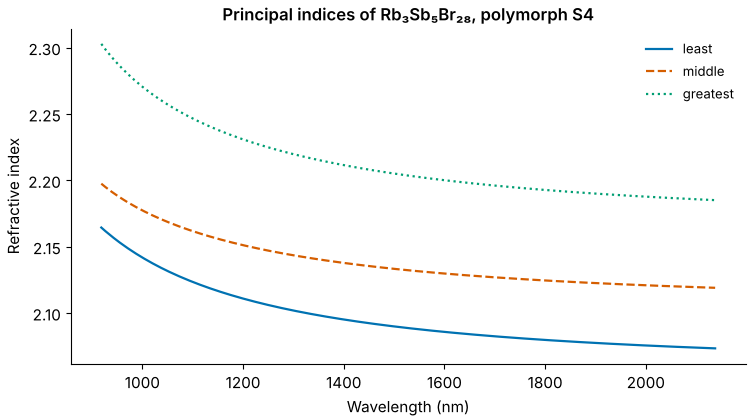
The three principal refractive indices where the crystal doesn't absorb by direct transitions, moved up by 0.66 eV to HSE06's gap. The lattice's part is left out.

Up to 1.09 eV the mean permittivity fits Sellmeier's form n² = 3.4385 + 1.0203 λ²/(λ² − 0.26294), with λ in µm, and misses by 1.3e-04 as a root mean square. From it come the group index, n − λ dn/dλ, and the dispersion of the group velocity, λ³/(2πc²) d²n/dλ². The lattice's part, which turns the dispersion negative in the infrared, is left out.

| Wavelength (nm) | Index | Group index | Dispersion (fs²/mm) |
| --- | --- | --- | --- |
| 1550 | 2.141 | 2.207 | 625 |
| 2500 | 2.122 | 2.144 | 309 |

#### Excitons

The gap is indirect, so this is the exciton between the two band edges, and not the one that light makes directly. The band structure's run gave the edges' curvatures along x, y and z, as inverse masses in units of the free electron's: 0.042, 0.047, 0.289 for holes and 1.197, 0.409, 1.176 for electrons. Their means are 0.126 and 0.927, so the reduced mass is μ = 1/(0.126 + 0.927) = 0.949. With the electronic permittivity ε = 4.46, the hydrogen model binds an exciton by 13.606 eV × μ/ε² = 650 meV, at a radius of 0.529 Å × ε/μ = 2.5 Å. That radius is under 8 Å, the least at which the model is trusted here, so the number only says that the exciton is tightly bound.

#### As a solar absorber

A film of thickness d with a mirror behind it absorbs the share 1 − exp(−2αd) of each energy in the standard spectrum AM1.5G (ASTM G173, 1000 W/m²), which gives its short-circuit current J. Its dark current is taken as the emission of a perfect absorber with its gap of 1.4435 eV, without spin–orbit coupling, at 300 K: J₀ = 2πq (kT)³ (x² + 2x + 2) exp(−x)/(h³c²) = 4.97e-19 mA/cm², with q the electron's charge and x the gap over kT. So a weak edge lowers the current, and isn't allowed to raise the open-circuit voltage, V = kT ln(J/J₀ + 1)/q. The efficiency is the greatest power on the diode's curve, J × V × the fill factor, over the sunlight's. All the sunlight above the gap would give 31.1 mA/cm² and 32.8%, which is Shockley and Queisser's limit. Defects, reflection and transport are left out.

| Thickness (nm) | J (mA/cm²) | Share of the light above the gap (%) | V (V) | Fill factor | Efficiency (%) |
| --- | --- | --- | --- | --- | --- |
| 50 | 11.36 | 37 | 1.152 | 0.894 | 11.7 |
| 100 | 16.52 | 53 | 1.162 | 0.895 | 17.2 |
| 200 | 20.97 | 67 | 1.168 | 0.895 | 21.9 |
| 500 | 24.81 | 80 | 1.173 | 0.896 | 26.0 |
| 1000 | 26.55 | 85 | 1.174 | 0.896 | 27.9 |
| 2000 | 27.83 | 89 | 1.176 | 0.896 | 29.3 |
| 5000 | 29.13 | 94 | 1.177 | 0.896 | 30.7 |

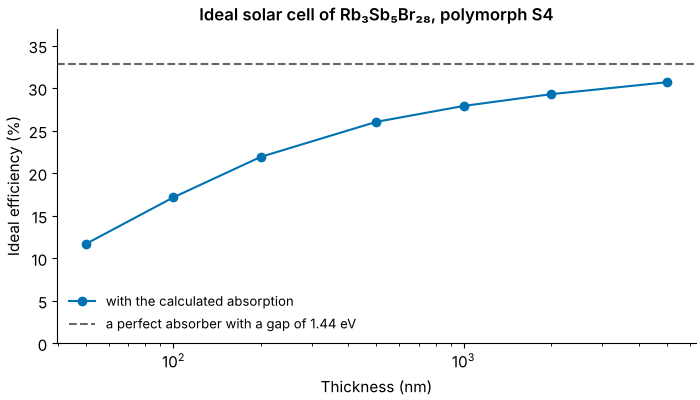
An ideal solar cell's efficiency against the film's thickness, with two passes of the light and a perfect absorber's dark current.

#### Error bars

Each value was found again from the coarser mesh's spectrum, and with the gap raised by its own error bar. Its error bar is the root of the sum of the two changes' squares. That covers the sampling of the Brillouin zone alone, and not along a₂ and a₃, where both meshes have the same count. The last column has each value with r²SCAN+rVV10's own gap, and so shows how much it hangs on the functional. Neither covers excitons, local fields or the lattice's motion.

|  | Finer mesh | Coarser mesh | Gap raised by its error bar | ± | With no shift |
| --- | --- | --- | --- | --- | --- |
| Mean electronic permittivity after the shift | 4.459 | 4.463 | 4.443 | 0.016 | 4.989 |
| Least principal permittivity | 4.240 | 4.249 | 4.225 | 0.017 | 4.730 |
| Greatest principal permittivity | 4.699 | 4.711 | 4.682 | 0.021 | 5.311 |
| Mean index at 1064 nm | 2.1833 | 2.1850 | 2.1772 | 0.0063 | – |
| Birefringence at 1064 nm without local fields | 0.1248 | 0.1250 | 0.1234 | 0.0014 | – |
| Energy at which absorption first reaches 1 per µm (eV) | 1.638 | 1.659 | 1.662 | 0.031 | 1.006 |
| Absorption 0.5 eV above the least direct gap (1/µm) | 4.43 | 4.19 | 4.39 | 0.24 | 2.89 |
| Absorption 1 eV above the least direct gap (1/µm) | 12.03 | 12.16 | 12.22 | 0.24 | 8.59 |
| Ideal solar efficiency of a 500 nm film (%) | 26.05 | 25.97 | 25.86 | 0.20 | 21.47 |
| Ideal solar efficiency of a 2 µm film (%) | 29.30 | 29.19 | 29.08 | 0.24 | 23.67 |
| Solar limit of a perfect absorber with the same gap (%) | 32.83 | 32.83 | 32.50 | 0.33 | 25.65 |
| Reflectance at 589 nm (%) | 17.52 | 17.59 | 17.12 | 0.40 | 14.83 |

The error bar of HSE06's gaps is the 0.0244 eV between its two meshes, and covers the mesh alone.

#### Limits

The shift rests on HSE06. Another hybrid can give another gap, which the error bars don't cover.

The exciton's radius is too small for the hydrogen model, so its binding is only a rough size.

Local fields differ between the axes, so they can change the birefringence by far more than its error bar here. A self-consistent response to a field includes them, and this spectrum doesn't.



Further known sources of error: the limited number of empty bands.

## Carrier masses of Rb3Sb5Br28 (S4)

The bands are VASP's, in r²SCAN, with a Hubbard U where the polymorph has one.

The values are those of state S4, which stands for the polymorph.

### The bands

The cell, in Å, is the one relaxed in r²SCAN+rVV10, with 36 atoms. Tensors below are in its Cartesian frame, directions in square brackets are the nearest short multiples of its vectors, within 8°, and k-points are fractions of its reciprocal vectors.

```
    9.3243     0.0288    -0.0449
    4.0625    11.9441     0.0568
    4.5323     3.9637    11.2139
```

The density was found in r²SCAN without spin–orbit coupling, in VASP, with plane waves to 500 eV on a 3×3×3 mesh. rVV10, which serves the forces, is left out.

VASP printed these iterations, with the energy, its change and the residuals:

```
       N       E                     dE             d eps       ncg     rms          rms(c)
DAV:   1    -0.575319773544E+03   -0.57532E+03   -0.75854E+00  8216   0.173E+01    0.411E+01
DAV:   2    -0.575193557113E+03    0.12622E+00   -0.13598E+00  9048   0.812E+00    0.237E+01
DAV:   3    -0.575155405983E+03    0.38151E-01   -0.50536E-01  8904   0.474E+00    0.212E+00
DAV:   4    -0.575149915136E+03    0.54908E-02   -0.15332E-01  8568   0.276E+00    0.712E-01
DAV:   5    -0.575147778605E+03    0.21365E-02   -0.29514E-02  9824   0.987E-01    0.144E+00
DAV:   6    -0.575148471071E+03   -0.69247E-03   -0.85662E-03  9864   0.395E-01    0.135E+00
DAV:   7    -0.575147341232E+03    0.11298E-02   -0.31022E-03  8792   0.359E-01    0.197E-01
DAV:   8    -0.575147474382E+03   -0.13315E-03   -0.20075E-03  8248   0.174E-01    0.194E-01
DAV:   9    -0.575147529688E+03   -0.55306E-04   -0.22640E-04  4608   0.130E-01    0.111E-01
DAV:  10    -0.575147528082E+03    0.16065E-05   -0.82448E-05  3480   0.133E-01    0.648E-02
DAV:  11    -0.575147533210E+03   -0.51286E-05   -0.66670E-05  3208   0.152E-01
   1 F= -.57514753E+03 E0= -.57514753E+03  d E =-.876017E-24
```

Transport needs the bands' slopes within a few kT of each edge, which a uniform mesh smooths over where a valley is narrow. So the levels were found on a 6×4×4 mesh, and its spacing was then halved, up to three times, wherever a band bends sharply near an edge. That gave 72 distinct k-points, 52 of them on the uniform mesh. 29 valence and 3 conduction bands come within 1.2 eV of the edges, and BoltzTraP2 fitted each by a Fourier series that reaches 94 Å in real space. The density, the levels and the fit took 9556 s on 16 CPUs (AMD EPYC).

These are the levels in eV that VASP returned at those k-points, beginning with the nearest to either edge. V1 is the highest valence level and C1 the lowest conduction level.

| k | V3 | V2 | V1 | C1 | C2 | C3 |
| --- | --- | --- | --- | --- | --- | --- |
| (0, 0.5, 0) | −0.5037 | −0.4346 | −0.2823 | 0.5118 | 0.9267 | 1.1837 |
| (0.5, 0.5, 0) | −0.5056 | −0.4302 | −0.2706 | 0.7785 | 0.8264 | 1.1419 |
| (0.5, 0.25, 0) | −0.4678 | −0.4314 | −0.2720 | 0.7777 | 0.8320 | 1.1468 |
| (0.5, 0, 0) | −0.4534 | −0.4168 | −0.2721 | 0.7775 | 0.8367 | 1.1518 |
| (0.333, 0.5, 0) | −0.5146 | −0.4297 | −0.2762 | 0.7017 | 0.8712 | 1.1581 |
| (0.333, −0.25, 0) | −0.4730 | −0.4351 | −0.2764 | 0.6910 | 0.8734 | 1.1637 |
| (0, 0.375, 0) | −0.5076 | −0.4340 | −0.2819 | 0.5181 | 0.9248 | 1.1814 |
| (0.333, 0.25, 0) | −0.4944 | −0.4264 | −0.2777 | 0.7197 | 0.8671 | 1.1437 |
| (0.333, 0, 0) | −0.4704 | −0.4226 | −0.2782 | 0.7098 | 0.8690 | 1.1490 |
| (0, 0, 0) | −0.5152 | −0.4375 | −0.2805 | 0.5551 | 0.9117 | 1.1686 |
| (0.167, −0.25, 0) | −0.4954 | −0.4379 | −0.2805 | 0.5726 | 0.9091 | 1.1705 |
| (0.083, −0.125, 0) | −0.5084 | −0.4387 | −0.2805 | 0.5548 | 0.9124 | 1.1673 |
| (0, 0.125, 0) | −0.5154 | −0.4364 | −0.2806 | 0.5487 | 0.9143 | 1.1707 |
| (0.083, −0.25, 0) | −0.5051 | −0.4376 | −0.2808 | 0.5378 | 0.9176 | 1.1736 |
| (0.167, 0, 0) | −0.5007 | −0.4354 | −0.2810 | 0.6043 | 0.9021 | 1.1568 |
| (0, 0.25, 0) | −0.5135 | −0.4344 | −0.2811 | 0.5334 | 0.9199 | 1.1759 |
| (0.167, 0.25, 0) | −0.5175 | −0.4275 | −0.2812 | 0.6073 | 0.9068 | 1.1652 |
| (0.167, 0.5, 0) | −0.5130 | −0.4332 | −0.2813 | 0.5765 | 0.9134 | 1.1788 |
| (0.083, 0.25, 0) | −0.5187 | −0.4302 | −0.2813 | 0.5594 | 0.9165 | 1.1738 |
| (0.083, −0.375, 0) | −0.5023 | −0.4366 | −0.2816 | 0.5272 | 0.9220 | 1.1800 |
| (0.083, 0.375, 0) | −0.5152 | −0.4308 | −0.2819 | 0.5427 | 0.9215 | 1.1800 |
| (0.083, 0.5, 0) | −0.5066 | −0.4344 | −0.2821 | 0.5294 | 0.9235 | 1.1827 |
| (0, 0.25, 0.125) | −0.5100 | −0.4346 | −0.2831 | 0.5604 | 0.9093 | 1.1674 |
| (0.083, 0.25, 0.125) | −0.5120 | −0.4322 | −0.2836 | 0.5727 | 0.9100 | 1.1705 |
| (0.083, 0.375, 0.125) | −0.5108 | −0.4302 | −0.2837 | 0.5574 | 0.9146 | 1.1765 |
| (0, 0.375, 0.125) | −0.5061 | −0.4329 | −0.2840 | 0.5443 | 0.9140 | 1.1736 |
| (0.083, 0.5, 0.125) | −0.5071 | −0.4337 | −0.2849 | 0.5408 | 0.9179 | 1.1798 |
| (0, 0.5, 0.125) | −0.5046 | −0.4353 | −0.2858 | 0.5333 | 0.9172 | 1.1772 |
| (0.083, −0.375, 0.125) | −0.5056 | −0.4398 | −0.2861 | 0.5327 | 0.9185 | 1.1783 |
| (0.083, −0.25, 0.125) | −0.5086 | −0.4441 | −0.2868 | 0.5379 | 0.9161 | 1.1729 |
| (0.083, −0.125, 0.125) | −0.5106 | −0.4458 | −0.2868 | 0.5534 | 0.9114 | 1.1669 |
| (0, 0.125, −0.125) | −0.5190 | −0.4398 | −0.2869 | 0.5613 | 0.9094 | 1.1651 |
| (0, 0.375, −0.125) | −0.5099 | −0.4381 | −0.2872 | 0.5337 | 0.9176 | 1.1761 |
| (0, 0.25, −0.125) | −0.5172 | −0.4392 | −0.2875 | 0.5452 | 0.9146 | 1.1711 |
| (0.5, 0.25, −0.25) | −0.4966 | −0.4356 | −0.2881 | 0.7705 | 0.8285 | 1.1468 |
| (0.5, 0, 0.25) | −0.4623 | −0.4304 | −0.2900 | 0.7675 | 0.8361 | 1.1519 |
| (0.5, 0.5, 0.25) | −0.4749 | −0.4286 | −0.2902 | 0.7840 | 0.8253 | 1.1441 |
| (0.333, 0.5, 0.25) | −0.4917 | −0.4287 | −0.2914 | 0.7049 | 0.8689 | 1.1623 |
| (0, 0.25, 0.25) | −0.5056 | −0.4394 | −0.2915 | 0.6180 | 0.8817 | 1.1503 |
| (0.333, −0.25, 0.25) | −0.4968 | −0.4442 | −0.2918 | 0.6786 | 0.8734 | 1.1667 |
| (0.167, 0.5, 0.25) | −0.5013 | −0.4326 | −0.2924 | 0.6129 | 0.8921 | 1.1711 |
| (0.333, 0, −0.25) | −0.4793 | −0.4293 | −0.2928 | 0.7714 | 0.8170 | 1.1340 |
| (0.167, −0.25, −0.25) | −0.4858 | −0.4333 | −0.2931 | 0.6748 | 0.8545 | 1.1436 |
| (0.333, −0.25, −0.25) | −0.4538 | −0.4231 | −0.2931 | 0.7582 | 0.8283 | 1.1502 |
| (0, 0.5, 0.25) | −0.5019 | −0.4376 | −0.2935 | 0.5917 | 0.8871 | 1.1621 |
| (0.5, 0.25, 0.25) | −0.4438 | −0.4258 | −0.2935 | 0.7815 | 0.8331 | 1.1489 |
| (0.333, 0.25, −0.25) | −0.5159 | −0.4309 | −0.2946 | 0.7693 | 0.8208 | 1.1311 |
| (0.167, 0.25, 0.25) | −0.5007 | −0.4377 | −0.2947 | 0.6359 | 0.8887 | 1.1587 |
| (0.167, 0, −0.25) | −0.5112 | −0.4374 | −0.2951 | 0.6960 | 0.8511 | 1.1288 |
| (0.333, 0.5, −0.25) | −0.4797 | −0.4293 | −0.2951 | 0.7564 | 0.8320 | 1.1471 |
| (0, 0, 0.25) | −0.5232 | −0.4442 | −0.2957 | 0.6216 | 0.8831 | 1.1447 |
| (0.167, 0.5, −0.25) | −0.4943 | −0.4369 | −0.2959 | 0.6650 | 0.8619 | 1.1562 |
| (0.167, −0.25, 0.25) | −0.5076 | −0.4512 | −0.2959 | 0.5896 | 0.8957 | 1.1649 |
| (0, 0.25, −0.25) | −0.5237 | −0.4448 | −0.2971 | 0.5953 | 0.8895 | 1.1565 |
| (0.333, 0, 0.25) | −0.4789 | −0.4452 | −0.2972 | 0.6880 | 0.8737 | 1.1544 |
| (0.333, 0.25, 0.25) | −0.4703 | −0.4333 | −0.2972 | 0.7134 | 0.8701 | 1.1499 |
| (0.167, 0.25, −0.25) | −0.5278 | −0.4354 | −0.2978 | 0.6852 | 0.8588 | 1.1417 |
| (0.167, 0, 0.25) | −0.5059 | −0.4564 | −0.2985 | 0.6133 | 0.8918 | 1.1525 |
| (0, 0.5, 0.5) | −0.4889 | −0.4422 | −0.3030 | 0.7481 | 0.7695 | 1.1422 |
| (0, 0.25, 0.5) | −0.5179 | −0.4467 | −0.3045 | 0.7558 | 0.7737 | 1.1322 |
| (0.167, 0.5, 0.5) | −0.4793 | −0.4379 | −0.3054 | 0.7405 | 0.8015 | 1.1489 |
| (0.167, −0.25, 0.5) | −0.4896 | −0.4466 | −0.3063 | 0.7221 | 0.8091 | 1.1394 |
| (0, 0, 0.5) | −0.5470 | −0.4476 | −0.3066 | 0.7651 | 0.7760 | 1.1220 |
| (0.333, −0.25, 0.5) | −0.4619 | −0.4391 | −0.3082 | 0.7434 | 0.8288 | 1.1543 |
| (0.167, 0.25, 0.5) | −0.5174 | −0.4440 | −0.3083 | 0.7439 | 0.8115 | 1.1342 |
| (0.5, 0, 0.5) | −0.4852 | −0.4450 | −0.3083 | 0.7609 | 0.8318 | 1.1521 |
| (0.167, 0, 0.5) | −0.5329 | −0.4539 | −0.3094 | 0.7271 | 0.8179 | 1.1250 |
| (0.333, 0, 0.5) | −0.4976 | −0.4536 | −0.3106 | 0.7355 | 0.8353 | 1.1397 |
| (0.5, 0.25, 0.5) | −0.4679 | −0.4328 | −0.3107 | 0.7772 | 0.8258 | 1.1492 |
| (0.333, 0.5, 0.5) | −0.4598 | −0.4307 | −0.3110 | 0.7635 | 0.8256 | 1.1518 |
| (0.333, 0.25, 0.5) | −0.4928 | −0.4396 | −0.3132 | 0.7545 | 0.8330 | 1.1368 |
| (0.5, 0.5, 0.5) | −0.4472 | −0.4281 | −0.3132 | 0.7908 | 0.8222 | 1.1467 |

BoltzTraP2 returned −0.2706 eV for the valence band's top and 0.5119 eV for the conduction band's bottom. Their difference is a gap of 0.782 eV, against 0.783 eV in the run that relaxed the cell, which had rVV10 and other settings. A semilocal gap is too narrow, and a hybrid functional widens it by mixing in exact exchange. In separate runs in our DFT code, the dielectric-dependent hybrid of r²SCAN made this state's gap 1.366 eV wider than r²SCAN did, so for transport the two sides were moved that much further apart. That matters only for carriers that heat excites across it, and leaves the masses as they are.

A series can swing between its points, so 40 further k-points beside the edges were calculated and kept out of the fit:

| k | V1 calculated | V1 fitted | C1 calculated | C1 fitted |
| --- | --- | --- | --- | --- |
| (0.007, 0.018, −0.007) | −0.2806 | −0.2805 | 0.5552 | 0.5552 |
| (−0.019, 0.013, 0.039) | −0.2810 | −0.2809 | 0.5586 | 0.5578 |
| (0.047, −0.048, 0.024) | −0.2809 | −0.2809 | 0.5550 | 0.5550 |
| (−0.038, −0.088, 0.102) | −0.2848 | −0.2849 | 0.5712 | 0.5694 |
| (0.007, 0.268, −0.007) | −0.2814 | −0.2814 | 0.5317 | 0.5317 |
| (−0.019, 0.263, 0.039) | −0.2808 | −0.2808 | 0.5352 | 0.5355 |
| (0.047, 0.202, 0.024) | −0.2807 | −0.2808 | 0.5513 | 0.5516 |
| (−0.038, 0.162, 0.102) | −0.2822 | −0.2821 | 0.5663 | 0.5640 |
| (0.007, −0.482, −0.007) | −0.2823 | −0.2823 | 0.5122 | 0.5122 |
| (−0.019, −0.487, 0.039) | −0.2828 | −0.2828 | 0.5156 | 0.5159 |
| (0.047, 0.452, 0.024) | −0.2821 | −0.2821 | 0.5206 | 0.5207 |
| (−0.038, 0.412, 0.102) | −0.2838 | −0.2838 | 0.5369 | 0.5361 |
| (0.174, −0.482, −0.007) | −0.2813 | −0.2813 | 0.5806 | 0.5803 |
| (0.148, −0.487, 0.039) | −0.2815 | −0.2815 | 0.5597 | 0.5600 |
| (0.214, 0.452, 0.024) | −0.2803 | −0.2802 | 0.6144 | 0.6132 |
| (0.129, 0.412, 0.102) | −0.2828 | −0.2828 | 0.5667 | 0.5660 |
| (0.174, −0.232, −0.007) | −0.2804 | −0.2804 | 0.5800 | 0.5798 |
| (0.148, −0.237, 0.039) | −0.2814 | −0.2814 | 0.5572 | 0.5577 |
| (0.214, −0.298, 0.024) | −0.2800 | −0.2802 | 0.5957 | 0.5950 |
| (0.129, −0.338, 0.102) | −0.2842 | −0.2844 | 0.5425 | 0.5424 |
| (0.341, −0.482, −0.007) | −0.2759 | −0.2760 | 0.7061 | 0.7065 |
| (0.315, −0.487, 0.039) | −0.2769 | −0.2769 | 0.6826 | 0.6816 |
| (0.381, 0.452, 0.024) | −0.2740 | −0.2742 | 0.7338 | 0.7362 |
| (0.295, 0.412, 0.102) | −0.2801 | −0.2802 | 0.6773 | 0.6756 |
| (0.341, −0.232, −0.007) | −0.2763 | −0.2762 | 0.6980 | 0.6985 |
| (0.315, −0.237, 0.039) | −0.2775 | −0.2776 | 0.6701 | 0.6694 |
| (0.381, −0.298, 0.024) | −0.2742 | −0.2742 | 0.7197 | 0.7216 |
| (0.295, −0.338, 0.102) | −0.2798 | −0.2800 | 0.6505 | 0.6496 |
| (−0.493, 0.018, −0.007) | −0.2722 | −0.2721 | 0.7770 | 0.7771 |
| (0.481, 0.013, 0.039) | −0.2729 | −0.2730 | 0.7746 | 0.7748 |
| (−0.453, −0.048, 0.024) | −0.2731 | −0.2731 | 0.7737 | 0.7744 |
| (0.462, −0.088, 0.102) | −0.2756 | −0.2758 | 0.7598 | 0.7614 |
| (−0.493, 0.268, −0.007) | −0.2718 | −0.2718 | 0.7762 | 0.7765 |
| (0.481, 0.263, 0.039) | −0.2732 | −0.2733 | 0.7790 | 0.7781 |
| (−0.453, 0.202, 0.024) | −0.2728 | −0.2729 | 0.7664 | 0.7683 |
| (0.462, 0.162, 0.102) | −0.2778 | −0.2781 | 0.7717 | 0.7713 |
| (−0.493, −0.482, −0.007) | −0.2706 | −0.2707 | 0.7784 | 0.7783 |
| (0.481, −0.487, 0.039) | −0.2711 | −0.2712 | 0.7756 | 0.7762 |
| (−0.453, 0.452, 0.024) | −0.2716 | −0.2718 | 0.7688 | 0.7709 |
| (0.462, 0.412, 0.102) | −0.2753 | −0.2756 | 0.7723 | 0.7728 |

Over all the bands, weighted by how near each level is to its edge, the root mean square miss is 0.5 meV. The series doesn't overshoot the calculated edges.

### Valleys and band edges

A valley is a minimum of a band's distance from the gap. Minima with a barrier of under 15 meV between them count as one valley, which is placed at a point of symmetry if it holds one, and its depth is that of its lowest point. These lie within 0.3 eV of their edge. Copies are those that symmetry makes, less any that are joined in that way, and more copies or bands hold more carriers at the same energy.

| Carriers | k | Depth (eV) | Copies | Bands |
| --- | --- | --- | --- | --- |
| holes | (0.5, 0.5, 0) | 0.000 | 1 | 1 |
| holes | (0.5, 0, 0) | 0.146 | 1 | 1 |
| holes | (0.5, 0.5, 0.5) | 0.171 | 1 | 1 |
| electrons | (0, 0.5, 0) | 0.000 | 1 | 1 |
| electrons | (0, 0.5, 0.5) | 0.258 | 1 | 1 |

The highest valence band is 0.04 eV wide among the calculated points, and the lowest conduction band 0.28 eV.

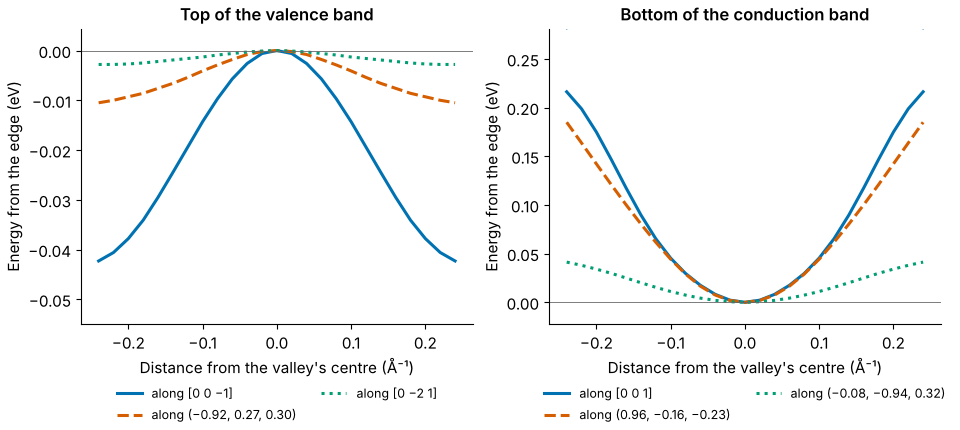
The interpolated bands of Rb3Sb5Br28 (S4) near each edge, in r²SCAN, along the three principal axes of that side's conductivity. Thick lines are the band at the edge, and thin ones any of the next three that come into view. The two panels have their own scales.

The band at the holes' edge, in eV from that edge, through k = (0.5, 0.5, 0):

| Distance (Å⁻¹) | Along [0 0 −1] | Along (−0.92, 0.27, 0.30) | Along [0 −2 1] |
| --- | --- | --- | --- |
| −0.24 | −0.0423 | −0.0105 | −0.0028 |
| −0.22 | −0.0406 | −0.0100 | −0.0028 |
| −0.20 | −0.0378 | −0.0093 | −0.0027 |
| −0.18 | −0.0341 | −0.0086 | −0.0025 |
| −0.16 | −0.0295 | −0.0076 | −0.0022 |
| −0.14 | −0.0245 | −0.0066 | −0.0019 |
| −0.12 | −0.0194 | −0.0054 | −0.0016 |
| −0.10 | −0.0143 | −0.0041 | −0.0013 |
| −0.08 | −0.0097 | −0.0029 | −0.0009 |
| −0.06 | −0.0057 | −0.0018 | −0.0006 |
| −0.04 | −0.0026 | −0.0008 | −0.0003 |
| −0.02 | −0.0006 | −0.0002 | −0.0001 |
| 0.00 | 0.0000 | 0.0000 | 0.0000 |
| 0.02 | −0.0006 | −0.0002 | −0.0001 |
| 0.04 | −0.0026 | −0.0008 | −0.0003 |
| 0.06 | −0.0057 | −0.0018 | −0.0006 |
| 0.08 | −0.0097 | −0.0029 | −0.0009 |
| 0.10 | −0.0143 | −0.0041 | −0.0013 |
| 0.12 | −0.0194 | −0.0054 | −0.0016 |
| 0.14 | −0.0245 | −0.0066 | −0.0019 |
| 0.16 | −0.0295 | −0.0076 | −0.0022 |
| 0.18 | −0.0341 | −0.0086 | −0.0025 |
| 0.20 | −0.0378 | −0.0093 | −0.0027 |
| 0.22 | −0.0406 | −0.0100 | −0.0028 |
| 0.24 | −0.0423 | −0.0105 | −0.0028 |

Its rise is its mean move away from the gap at ±0.04 Å⁻¹, and a parabola has m/mₑ = 3.81 eV Å² × k² over that rise. These masses are the fitted series' at this one point, and the next section's average over all the warm carriers. A rise that is smaller than the fit's miss of 0.5 meV gives only a rough one.

| Along | Rise (meV) | Mass (mₑ) |
| --- | --- | --- |
| [0 0 −1] | 2.60 | 2.3 |
| (−0.92, 0.27, 0.30) | 0.80 | 7.6 |
| [0 −2 1] | 0.30 | 20 |

The band at the electrons' edge, in eV from that edge, through k = (0, 0.5, 0):

| Distance (Å⁻¹) | Along [0 0 1] | Along (0.96, −0.16, −0.23) | Along (−0.08, −0.94, 0.32) |
| --- | --- | --- | --- |
| −0.24 | 0.2162 | 0.1849 | 0.0412 |
| −0.22 | 0.1987 | 0.1636 | 0.0379 |
| −0.20 | 0.1748 | 0.1421 | 0.0340 |
| −0.18 | 0.1467 | 0.1208 | 0.0297 |
| −0.16 | 0.1174 | 0.1001 | 0.0249 |
| −0.14 | 0.0896 | 0.0803 | 0.0200 |
| −0.12 | 0.0652 | 0.0616 | 0.0153 |
| −0.10 | 0.0453 | 0.0442 | 0.0110 |
| −0.08 | 0.0296 | 0.0290 | 0.0073 |
| −0.06 | 0.0174 | 0.0165 | 0.0042 |
| −0.04 | 0.0081 | 0.0074 | 0.0019 |
| −0.02 | 0.0021 | 0.0018 | 0.0005 |
| 0.00 | −0.0001 | −0.0001 | −0.0001 |
| 0.02 | 0.0021 | 0.0018 | 0.0005 |
| 0.04 | 0.0081 | 0.0074 | 0.0019 |
| 0.06 | 0.0174 | 0.0165 | 0.0042 |
| 0.08 | 0.0296 | 0.0290 | 0.0073 |
| 0.10 | 0.0453 | 0.0442 | 0.0110 |
| 0.12 | 0.0652 | 0.0616 | 0.0153 |
| 0.14 | 0.0896 | 0.0803 | 0.0200 |
| 0.16 | 0.1174 | 0.1001 | 0.0249 |
| 0.18 | 0.1467 | 0.1208 | 0.0297 |
| 0.20 | 0.1748 | 0.1421 | 0.0340 |
| 0.22 | 0.1987 | 0.1636 | 0.0379 |
| 0.24 | 0.2162 | 0.1849 | 0.0412 |

Its rises and masses are found in the same way.

| Along | Rise (meV) | Mass (mₑ) |
| --- | --- | --- |
| [0 0 1] | 8.20 | 0.74 |
| (0.96, −0.16, −0.23) | 7.50 | 0.81 |
| (−0.08, −0.94, 0.32) | 2.00 | 3.0 |

### Effective masses

The mass that counts for conduction averages over every valley and band that the carriers occupy. With one time τ between collisions, σ = ne²τ/m, so the calculated σ/τ and n give the tensor 1/m without any knowledge of τ.

For holes at 300 K, BoltzTraP2 returned these densities and conductivities, with σ/τ in 10¹⁶ S/(m s):

| Fermi level into the band (eV) | Holes per cm³ | xx | xy | xz | yy | yz | zz |
| --- | --- | --- | --- | --- | --- | --- | --- |
| −0.280 | 1.43×10¹⁶ | 0.0007 | 0.0004 | 0.0012 | 0.0004 | 0.0010 | 0.0030 |
| −0.260 | 3.10×10¹⁶ | 0.0016 | 0.0009 | 0.0027 | 0.0009 | 0.0023 | 0.0066 |
| −0.240 | 6.72×10¹⁶ | 0.0034 | 0.0019 | 0.0058 | 0.0020 | 0.0049 | 0.0143 |
| −0.220 | 1.46×10¹⁷ | 0.0073 | 0.0041 | 0.0125 | 0.0044 | 0.0106 | 0.0310 |
| −0.200 | 3.16×10¹⁷ | 0.0159 | 0.0089 | 0.0271 | 0.0095 | 0.0229 | 0.0671 |
| −0.180 | 6.84×10¹⁷ | 0.0345 | 0.0193 | 0.0587 | 0.0206 | 0.0497 | 0.1454 |
| −0.160 | 1.48×10¹⁸ | 0.0746 | 0.0418 | 0.1272 | 0.0446 | 0.1076 | 0.3148 |
| −0.140 | 3.21×10¹⁸ | 0.1613 | 0.0904 | 0.2750 | 0.0964 | 0.2327 | 0.6809 |
| −0.120 | 6.94×10¹⁸ | 0.3478 | 0.1950 | 0.5932 | 0.2079 | 0.5019 | 1.4685 |
| −0.100 | 1.49×10¹⁹ | 0.7451 | 0.4181 | 1.2719 | 0.4460 | 1.0760 | 3.1488 |
| −0.080 | 3.20×10¹⁹ | 1.5749 | 0.8851 | 2.6935 | 0.9448 | 2.2783 | 6.6686 |
| −0.060 | 6.75×10¹⁹ | 3.2371 | 1.8244 | 5.5572 | 1.9511 | 4.6990 | 13.7608 |

Between those rows, the 1.0×10¹⁷ holes per cm³ of a net doping of 10¹⁷ have this σ/τ, in the same unit:

```
    0.005040     0.002825     0.008590
    0.002825     0.003011     0.007268
    0.008590     0.007268     0.021264
```

Dividing by ne²/mₑ = 0.2818, also in that unit, gives 1/m in 1/mₑ:

```
    0.01789     0.01002     0.03048
    0.01002     0.01068     0.02579
    0.03048     0.02579     0.07546
```

Its principal masses are 10 along [0 0 1], over 30 along (0.92, −0.27, −0.30) and over 30 along [0 2 −1]. The conductivity mass of grains side by side is their harmonic mean, 28.8 mₑ. The Fermi level lies 0.230 eV from the edge, inside the gap, where one parabolic band of free electrons would hold 3.47×10¹⁵ per cm³. The density-of-states mass is therefore (1.00×10¹⁷/3.47×10¹⁵)^(2/3) = 9.40 mₑ.

With four different tenths of the k-points left out of the fit, though never the two at the edges, the conductivity mass is 29.07, 28.88, 28.86 and 28.84. Its largest change, 0.23 mₑ, is taken as the error from the sampling.

For electrons at 300 K, BoltzTraP2 returned these densities and conductivities, with σ/τ in 10¹⁶ S/(m s):

| Fermi level into the band (eV) | Electrons per cm³ | xx | xy | xz | yy | yz | zz |
| --- | --- | --- | --- | --- | --- | --- | --- |
| −0.208 | 1.46×10¹⁶ | 0.0400 | −0.0023 | 0.0021 | 0.0095 | 0.0117 | 0.0406 |
| −0.188 | 3.18×10¹⁶ | 0.0866 | −0.0051 | 0.0046 | 0.0206 | 0.0253 | 0.0879 |
| −0.168 | 6.88×10¹⁶ | 0.1878 | −0.0110 | 0.0100 | 0.0447 | 0.0548 | 0.1906 |
| −0.148 | 1.49×10¹⁷ | 0.4067 | −0.0237 | 0.0216 | 0.0969 | 0.1188 | 0.4129 |
| −0.128 | 3.23×10¹⁷ | 0.8805 | −0.0513 | 0.0467 | 0.2096 | 0.2572 | 0.8938 |
| −0.108 | 6.98×10¹⁷ | 1.9030 | −0.1107 | 0.1010 | 0.4528 | 0.5562 | 1.9321 |
| −0.088 | 1.50×10¹⁸ | 4.0994 | −0.2370 | 0.2173 | 0.9742 | 1.1994 | 4.1632 |
| −0.068 | 3.22×10¹⁸ | 8.7688 | −0.5010 | 0.4638 | 2.0785 | 2.5718 | 8.9112 |
| −0.048 | 6.81×10¹⁸ | 18.4888 | −1.0302 | 0.9735 | 4.3592 | 5.4500 | 18.8153 |
| −0.028 | 1.41×10¹⁹ | 37.9154 | −2.0076 | 1.9795 | 8.8467 | 11.2890 | 38.6969 |
| −0.008 | 2.78×10¹⁹ | 74.0759 | −3.5556 | 3.8129 | 16.9624 | 22.4655 | 76.0417 |
| +0.012 | 5.14×10¹⁹ | 134.5650 | −5.4233 | 6.7934 | 29.9229 | 42.0556 | 139.6240 |
| +0.032 | 8.77×10¹⁹ | 223.0760 | −6.7586 | 11.0524 | 47.7695 | 72.7177 | 235.5890 |

Between those rows, the 1.0×10¹⁷ electrons per cm³ of a net doping of 10¹⁷ have this σ/τ, in the same unit:

```
    0.2729    -0.0159     0.0145
   -0.0159     0.0650     0.0797
    0.0145     0.0797     0.2770
```

Dividing by ne²/mₑ = 0.2818, also in that unit, gives 1/m in 1/mₑ:

```
    0.968    -0.057     0.051
   -0.057     0.231     0.283
    0.051     0.283     0.983
```

Its principal masses are 0.92 along [0 0 1], 1.0 along (0.96, −0.16, −0.23) and 7.7 along (0.08, 0.94, −0.32). The conductivity mass of grains side by side is their harmonic mean, 1.38 mₑ. The Fermi level lies 0.159 eV from the edge, inside the gap, where one parabolic band of free electrons would hold 5.39×10¹⁶ per cm³. The density-of-states mass is therefore (1.00×10¹⁷/5.39×10¹⁶)^(2/3) = 1.51 mₑ.

With four different tenths of the k-points left out of the fit, though never the two at the edges, the conductivity mass is 1.385, 1.377, 1.372 and 1.382. Its largest change, 0.010 mₑ, is taken as the error from the sampling. BoltzTraP2's four fits and sums, for both carriers, took 9 s on 4 CPUs (AMD EPYC).

Hotter carriers reach further from the edge, where a band is no longer a parabola and other valleys begin:

| Carriers | T (K) | Lightest | Middle | Heaviest | Conductivity mass | Density-of-states mass |
| --- | --- | --- | --- | --- | --- | --- |
| holes | 300 | 10.3 | over 30 | over 30 | 28.8 | 9.40 |
| holes | 600 | 21.1 | over 30 | over 30 | over 30 | 6.38 |
| holes | 900 | over 30 | over 30 | over 30 | over 30 | 5.18 |
| electrons | 300 | 0.921 | 1.04 | 7.67 | 1.38 | 1.51 |
| electrons | 600 | 1.14 | 1.39 | 15.4 | 1.81 | 1.57 |
| electrons | 900 | 1.57 | 1.98 | 26.5 | 2.55 | 1.62 |

### The undoped crystal

A band holds carriers as N = 2(m kT/2πħ²)^(3/2) levels at its edge would, with m the density-of-states mass above. Heat then excites nᵢ = √(N_c N_v) exp(−E_g/2kT) of each kind. The gap is 0.782 + 1.366 = 2.148 eV, with the correction from the dielectric-dependent hybrid of r²SCAN, and is kept at its value for atoms at rest. Hybrids differ in how much exact exchange they mix in, and so in the gap. In the calculation of this polymorph's optics, HSE06 widens it by 1.444 − 0.783 = 0.661 eV. That would multiply nᵢ at 300 K by exp((1.366 − 0.661) eV/2kT), which is about 8.4×10⁵, and shows how uncertain nᵢ is.

| T (K) | N_c (per cm³) | N_v (per cm³) | E_g/2kT | nᵢ (per cm³) | Fermi level above the valence top (eV) |
| --- | --- | --- | --- | --- | --- |
| 300 | 4.66×10¹⁹ | 7.23×10²⁰ | 41.55 | 165 | 1.110 |
| 600 | 1.40×10²⁰ | 1.14×10²¹ | 20.78 | 3.79×10¹¹ | 1.129 |
| 900 | 2.69×10²⁰ | 1.54×10²¹ | 13.85 | 6.20×10¹⁴ | 1.142 |

### The Hall effect

With one kind of carrier alone, a Hall measurement gives n/r in place of the carriers' density n. With one time between collisions, the factor r is 1 for a single parabolic band, and departs from it where bands are warped or where light and heavy carriers conduct together. The sums were taken on a mesh of 63×45×45. For each carrier, S is the sum of v²(−∂f/∂E) along an axis, in 1/mₑ, and A is that of the slopes times the band's curvature in the plane of two axes, in 1/mₑ². For a field along axis 3, r₃ = A₁₂/(S₁S₂), and likewise for the others. None is given where the carriers would have to move along an axis with a mass over 3, since they would hop. A time that changes with energy would raise r. The fit and these sums took 18 s on 16 CPUs (AMD EPYC).

For electrons, axes 1, 2 and 3 lie along [0 0 1], (0.96, −0.16, −0.22) and (−0.08, −0.94, 0.32).

| T (K) | Per cm³ | S₁ | S₂ | S₃ | A₂₃ | A₁₃ | A₁₂ | r₃ |
| --- | --- | --- | --- | --- | --- | --- | --- | --- |
| 300 | 10¹⁷ | 1.086 | 0.9655 | 0.1303 | 0.1236 | 0.1443 | 1.055 | 1.01 |
| 300 | 10¹⁹ | 1.082 | 0.9572 | 0.1249 | 0.1170 | 0.1379 | 1.043 | 1.01 |
| 300 | 10²⁰ | 1.056 | 0.8877 | 0.08755 | 0.07228 | 0.09450 | 0.9458 | 1.01 |
| 600 | 10¹⁷ | 0.8757 | 0.7189 | 0.06603 | 0.05251 | 0.06751 | 0.7185 | 1.14 |
| 600 | 10¹⁹ | 0.8707 | 0.7131 | 0.06454 | 0.05086 | 0.06572 | 0.7105 | 1.14 |
| 600 | 10²⁰ | 0.8229 | 0.6607 | 0.05289 | 0.03835 | 0.05173 | 0.6395 | 1.18 |
| 900 | 10¹⁷ | 0.6336 | 0.5051 | 0.03919 | 0.02740 | 0.03653 | 0.4637 | 1.45 |
| 900 | 10¹⁹ | 0.6292 | 0.5010 | 0.03859 | 0.02680 | 0.03582 | 0.4586 | 1.46 |
| 900 | 10²⁰ | 0.5890 | 0.4648 | 0.03360 | 0.02200 | 0.02997 | 0.4141 | 1.51 |

### Limits

A mass's error bar is its largest change when a tenth of the k-points is left out of the fit. That covers the sampling alone, and not the functional or the model. Along (0.08, 0.94, −0.32) the electrons' mass is over 3, so their motion that way would be by hopping, and band transport's values along it aren't to be believed. Spin–orbit coupling is left out of S4, though heavy elements make up much of a band edge in the run that relaxed the cell, so that side's mass is uncertain. No Boltzmann mobility is given for holes. The holes' conductivity mass is over 3 electron masses, so they would go only about an atomic spacing between collisions, and band transport doesn't describe them. No Boltzmann mobility is given for electrons. It would need the static permittivity and the elastic constants of this cell from DFT. Whether the crystal can be doped is a question for its defects.

## Thermoelectric transport in Rb3Sb5Br28 (S4)

The bands are VASP's, in r²SCAN, with a Hubbard U where the polymorph has one.

The values are those of state S4, which stands for the polymorph. The bands, and any rates of scattering, are those of the calculation of the carriers.

### From the bands alone

The Seebeck coefficient S is the mean entropy that a carrier takes with it, over its charge. It depends on how the time between collisions changes with energy, and not on its size, so with few carriers, all of one kind, the bands nearly settle it. Rigid bands are filled to each doping. Two simple models show how much it hangs on the scattering: one time for all carriers, and a rate in proportion to the density of states, as sound waves give. σ/τ is the conductivity for each second of that one time. A mean S is tr(σS)/tr σ, in which each direction counts by its conductivity, so off-diagonal terms can put it outside the three entries shown. The second model's rate can turn the sign of S, which is that model's doing and no prediction. Where heat excites about as many carriers as the doping gives, electrons and holes cancel in S, which then hangs on the gap and on the ratio of their times.

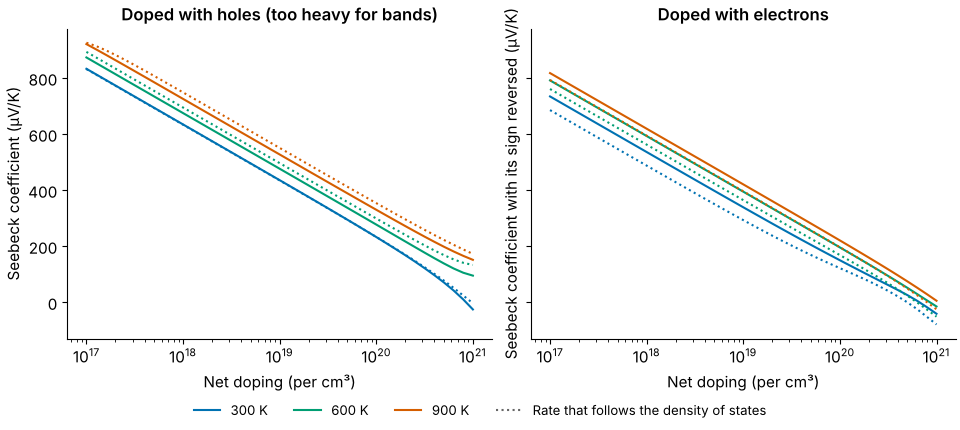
The Seebeck coefficient of Rb3Sb5Br28 (S4) from its bands alone, for grains side by side. Solid lines give every carrier the same time between collisions, and dotted ones a rate of scattering in proportion to the density of states. Where the carriers are too heavy for bands, the values are only formal.

With holes, which are too heavy for band transport, so that these are formal values, BoltzTraP2's sums give the following, with S in μV/K:

| T (K) | Net doping per cm³ | Fermi level into the band (eV) | S xx | S yy | S zz | Mean S | Mean S in the second model | σ/τ (S/(m s)) |
| --- | --- | --- | --- | --- | --- | --- | --- | --- |
| 300 | 10¹⁷ | −0.230 | +824 | +881 | +852 | +833 | +832 | 9.77×10¹³ |
| 300 | 3×10¹⁷ | −0.201 | +730 | +786 | +757 | +739 | +738 | 2.93×10¹⁴ |
| 300 | 10¹⁸ | −0.170 | +626 | +683 | +653 | +635 | +634 | 9.77×10¹⁴ |
| 300 | 3×10¹⁸ | −0.142 | +531 | +588 | +559 | +540 | +539 | 2.93×10¹⁵ |
| 300 | 10¹⁹ | −0.110 | +427 | +484 | +455 | +436 | +435 | 9.71×10¹⁵ |
| 300 | 3×10¹⁹ | −0.082 | +332 | +390 | +360 | +340 | +340 | 2.88×10¹⁶ |
| 300 | 10²⁰ | −0.049 | +227 | +286 | +254 | +233 | +233 | 9.15×10¹⁶ |
| 300 | 3×10²⁰ | −0.016 | +130 | +193 | +153 | +127 | +131 | 2.37×10¹⁷ |
| 300 | 10²¹ | +0.036 | +63 | +144 | +38 | −25 | −3 | 3.71×10¹⁷ |
| 600 | 10¹⁷ | −0.483 | +973 | +1023 | +915 | +874 | +894 | 5.11×10¹³ |
| 600 | 3×10¹⁷ | −0.426 | +878 | +928 | +820 | +779 | +799 | 1.53×10¹⁴ |
| 600 | 10¹⁸ | −0.364 | +775 | +824 | +716 | +675 | +695 | 5.10×10¹⁴ |
| 600 | 3×10¹⁸ | −0.307 | +680 | +730 | +622 | +581 | +600 | 1.53×10¹⁵ |
| 600 | 10¹⁹ | −0.245 | +577 | +626 | +518 | +477 | +497 | 5.08×10¹⁵ |
| 600 | 3×10¹⁹ | −0.187 | +483 | +531 | +423 | +382 | +402 | 1.51×10¹⁶ |
| 600 | 10²⁰ | −0.123 | +383 | +428 | +317 | +277 | +299 | 4.85×10¹⁶ |
| 600 | 3×10²⁰ | −0.060 | +299 | +333 | +218 | +182 | +208 | 1.31×10¹⁷ |
| 600 | 10²¹ | +0.029 | +224 | +220 | +96 | +95 | +133 | 2.98×10¹⁷ |
| 900 | 10¹⁷ | −0.748 | +1013 | +1022 | +929 | +921 | +926 | 3.71×10¹³ |
| 900 | 3×10¹⁷ | −0.662 | +926 | +929 | +837 | +829 | +851 | 1.11×10¹⁴ |
| 900 | 10¹⁸ | −0.569 | +824 | +825 | +734 | +726 | +749 | 3.70×10¹⁴ |
| 900 | 3×10¹⁸ | −0.484 | +729 | +730 | +639 | +631 | +655 | 1.11×10¹⁵ |
| 900 | 10¹⁹ | −0.390 | +625 | +627 | +535 | +528 | +551 | 3.69×10¹⁵ |
| 900 | 3×10¹⁹ | −0.304 | +531 | +532 | +440 | +433 | +457 | 1.10×10¹⁶ |
| 900 | 10²⁰ | −0.209 | +428 | +427 | +335 | +330 | +354 | 3.59×10¹⁶ |
| 900 | 3×10²⁰ | −0.117 | +334 | +329 | +238 | +239 | +263 | 1.01×10¹⁷ |
| 900 | 10²¹ | +0.001 | +227 | +214 | +129 | +152 | +173 | 2.81×10¹⁷ |

With four different tenths of the k-points left out of the fit, the mean S at 300 K and 10¹⁹ holes per cm³ is +435.5, +436.0, +436.2 and +435.9.

With electrons, BoltzTraP2's sums give the following, with S in μV/K:

| T (K) | Net doping per cm³ | Fermi level into the band (eV) | S xx | S yy | S zz | Mean S | Mean S in the second model | σ/τ (S/(m s)) |
| --- | --- | --- | --- | --- | --- | --- | --- | --- |
| 300 | 10¹⁷ | −0.159 | −735 | −688 | −733 | −735 | −686 | 2.05×10¹⁵ |
| 300 | 3×10¹⁷ | −0.130 | −641 | −593 | −638 | −640 | −591 | 6.15×10¹⁵ |
| 300 | 10¹⁸ | −0.099 | −537 | −490 | −535 | −536 | −488 | 2.05×10¹⁶ |
| 300 | 3×10¹⁸ | −0.070 | −443 | −395 | −440 | −442 | −394 | 6.13×10¹⁶ |
| 300 | 10¹⁹ | −0.038 | −340 | −292 | −338 | −339 | −293 | 2.03×10¹⁷ |
| 300 | 3×10¹⁹ | −0.006 | −247 | −199 | −245 | −247 | −207 | 6.01×10¹⁷ |
| 300 | 10²⁰ | +0.037 | −148 | −101 | −148 | −150 | −122 | 1.91×10¹⁸ |
| 300 | 3×10²⁰ | +0.099 | −64 | −28 | −62 | −66 | −45 | 4.96×10¹⁸ |
| 300 | 10²¹ | +0.218 | +33 | +34 | +49 | +41 | +79 | 6.19×10¹⁸ |
| 600 | 10¹⁷ | −0.374 | −791 | −751 | −789 | −792 | −761 | 1.56×10¹⁵ |
| 600 | 3×10¹⁷ | −0.318 | −696 | −657 | −694 | −697 | −666 | 4.68×10¹⁵ |
| 600 | 10¹⁸ | −0.255 | −592 | −553 | −590 | −593 | −563 | 1.56×10¹⁶ |
| 600 | 3×10¹⁸ | −0.198 | −498 | −458 | −495 | −499 | −468 | 4.67×10¹⁶ |
| 600 | 10¹⁹ | −0.135 | −394 | −355 | −392 | −395 | −365 | 1.55×10¹⁷ |
| 600 | 3×10¹⁹ | −0.076 | −299 | −260 | −297 | −300 | −271 | 4.57×10¹⁷ |
| 600 | 10²⁰ | −0.005 | −195 | −157 | −192 | −196 | −169 | 1.44×10¹⁸ |
| 600 | 3×10²⁰ | +0.075 | −98 | −66 | −95 | −99 | −73 | 3.62×10¹⁸ |
| 600 | 10²¹ | +0.203 | +19 | +31 | +14 | +15 | +51 | 5.43×10¹⁸ |
| 900 | 10¹⁷ | −0.613 | −816 | −788 | −815 | −818 | −793 | 1.11×10¹⁵ |
| 900 | 3×10¹⁷ | −0.527 | −722 | −693 | −721 | −723 | −699 | 3.32×10¹⁵ |
| 900 | 10¹⁸ | −0.434 | −618 | −589 | −617 | −620 | −595 | 1.11×10¹⁶ |
| 900 | 3×10¹⁸ | −0.348 | −523 | −495 | −522 | −525 | −500 | 3.31×10¹⁶ |
| 900 | 10¹⁹ | −0.254 | −419 | −391 | −418 | −421 | −396 | 1.10×10¹⁷ |
| 900 | 3×10¹⁹ | −0.167 | −324 | −296 | −323 | −326 | −301 | 3.24×10¹⁷ |
| 900 | 10²⁰ | −0.067 | −219 | −192 | −218 | −221 | −197 | 1.02×10¹⁸ |
| 900 | 3×10²⁰ | +0.036 | −121 | −97 | −120 | −123 | −98 | 2.58×10¹⁸ |
| 900 | 10²¹ | +0.185 | +1 | +13 | −7 | −6 | +25 | 4.45×10¹⁸ |

With four different tenths of the k-points left out of the fit, the mean S at 300 K and 10¹⁹ electrons per cm³ is −341.1, −339.9, −336.6 and −340.4.

### Limits

The error bar on a Seebeck coefficient from the bands alone is its largest change when a tenth of the k-points is left out of the fit. That covers the sampling alone, and not the functional or the model. Along (0.08, 0.94, −0.32) the electrons' mass is over 3, so their motion that way would be by hopping, and band transport's values along it aren't to be believed. Spin–orbit coupling is left out of S4, though heavy elements make up much of a band edge in the run that relaxed the cell, so that side's mass is uncertain. No power factor is given for holes. The holes' conductivity mass is over 3 electron masses, so they would go only about an atomic spacing between collisions, and band transport doesn't describe them. No power factor is given for electrons. It would need the static permittivity and the elastic constants of this cell from DFT. The holes are so heavy that they may hop, and the Seebeck coefficient of a band then doesn't apply. The bands are taken as rigid, and as they are at 0 K. Whether the crystal can be doped so far, or survives these temperatures, isn't decided here.
